# Simulated properties of Ga2Ir3Pb3O12, polymorph F2

The nominal charges in Ga2Ir3Pb3O12 are Ga +3, Ir +4, Pb +2 and O -2. A structure search gave the polymorphs and their orderings their names. “The learned potential” is the interatomic potential of that search. Our DFT code, like VASP, is a plane-wave DFT code. These logs supplement a report on the compound, whose other calculations supply the inputs that aren't derived here.

F2-1, one ordering of polymorph F2, as relaxed in r²SCAN+rVV10 with no U, in fractional coordinates:
P1; a 7.202, b 7.843, c 9.501, α 93.5, β 102.1, γ 107.6
Ga 0.840 0.361 0.639
Ga 0.175 0.627 0.368
Ga 0.090 0.132 0.905
Ga 0.330 0.857 0.135
Ir 0.756 0.245 0.247
Ir 0.001 0.488 0.993
Ir 0.255 0.241 0.247
Ir 0.265 0.756 0.752
Ir 0.506 0.001 0.499
Ir 0.766 0.753 0.755
Pb 0.861 0.860 0.125
Pb 0.496 0.494 0.005
Pb 0.554 0.070 0.876
Pb 0.345 0.370 0.622
Pb 0.670 0.622 0.386
Pb 0.010 0.004 0.514
O 0.913 0.486 0.362
O 0.088 0.675 0.169
O 0.097 0.513 0.639
O 0.817 0.616 0.914
O 0.941 0.291 0.823
O 0.696 0.533 0.610
O 0.534 0.346 0.233
O 0.761 0.316 0.046
O 0.325 0.465 0.387
O 0.178 0.347 0.070
O 0.247 0.680 0.954
O 0.480 0.642 0.766
O 0.336 0.244 0.857
O 0.581 0.193 0.664
O 0.587 0.003 0.125
O 0.313 0.105 0.406
O 0.425 0.809 0.330
O 0.186 0.024 0.092
O 0.054 0.882 0.754
O 0.266 0.815 0.545
O 0.830 0.965 0.906
O 0.700 0.890 0.596
O 0.750 0.182 0.456
O 0.976 0.141 0.268
Ga has 5 O at 1.87–2.09 Å; Ir has 5 or 6 O at 1.91–2.08 Å; Pb has 5 or 6 O at 2.19–2.68 Å (uncounted ones from 2.67); Ir–Pb contacts of 2.71 Å.
By those neighbours, the Ga polyhedra share corners and edges with one another and form isolated groups; the Ir polyhedra share corners with one another and form sheets; the Pb polyhedra share corners and edges with one another and form sheets. All the bonds between cations and anions together form a three-dimensional network.

A calculation below may use another cell or other axes, or relax the structure again.

## Charges and bonding of Ga2Ir3Pb3O12 in polymorph F2

Values are weighted means over 2 orderings of this polymorph, ordering F2-1 (P1) (99%) and ordering F2-2 (P1) (1%), which together stand for 100% of its weight at 300 K. Each one's share includes the orderings that it stands for, which have no DFT of their own. Their spin orders differ, so the means and the spread mix the effect of that with the effect of the atoms' order.

Bader's analysis divides space at the surfaces across which the electron density has no gradient, so that each nucleus has a basin. The basins were found in the density of all electrons, rebuilt from the projector-augmented waves, with the weights of Yu and Trinkle in critic2. The smooth valence density was then added up in them, since a grid can't resolve the cusps at the nuclei.

### Ordering F2-1 (P1)

The cell has 40 atoms, and these vectors in Å, which fix the axes x, y and z and all fractional coordinates: a₁ = (7.2021, 0.0000, 0.0000); a₂ = (-2.3673, 7.4777, 0.0000); a₃ = (-1.9875, -1.2302, 9.2090). The density is that of r²SCAN+rVV10 in VASP at 600 eV, on a 5×5×4 mesh of k-points, and is tabulated on a grid of 128×144×160 points. No Hubbard U is added. The spins are parallel, as in the relaxation, which need not be the lowest order.

```
       N       E                     dE             d eps       ncg     rms          rms(c)
DAV:   1     0.107501170233E+05    0.10750E+05   -0.18734E+05 58996   0.302E+03
DAV:   2     0.226322089842E+04   -0.84869E+04   -0.79754E+04 58320   0.125E+03
DAV:   3    -0.448627087019E+03   -0.27118E+04   -0.25595E+04 60768   0.685E+02
DAV:   4    -0.103126276824E+04   -0.58264E+03   -0.55171E+03 85068   0.361E+02
DAV:   5    -0.108958604650E+04   -0.58323E+02   -0.54250E+02 88424   0.117E+02
DAV:   6    -0.109547309128E+04   -0.58870E+01   -0.54310E+01 90664   0.302E+01    0.140E+02
DAV:   7    -0.886355599261E+03    0.20912E+03   -0.11680E+02 79904   0.457E+01    0.103E+02
DAV:   8    -0.882648096071E+03    0.37075E+01   -0.77809E+01 89760   0.333E+01    0.761E+01
DAV:   9    -0.882881588956E+03   -0.23349E+00   -0.88810E+00 82408   0.129E+01    0.535E+01
DAV:  10    -0.883110255100E+03   -0.22867E+00   -0.56818E+00 83656   0.113E+01    0.175E+01
DAV:  11    -0.882533313944E+03    0.57694E+00   -0.10476E+01 84472   0.813E+00    0.973E+00
DAV:  12    -0.882255357488E+03    0.27796E+00   -0.13085E+00 85648   0.492E+00    0.633E+00
DAV:  13    -0.882152395605E+03    0.10296E+00   -0.33230E-01 86280   0.238E+00    0.370E+00
DAV:  14    -0.882139353969E+03    0.13042E-01   -0.13507E-01 88776   0.128E+00    0.223E+00
DAV:  15    -0.882140067171E+03   -0.71320E-03   -0.19032E-02 85496   0.782E-01    0.150E+00
DAV:  16    -0.882138686338E+03    0.13808E-02   -0.87086E-03 90824   0.402E-01    0.105E+00
DAV:  17    -0.882138340013E+03    0.34632E-03   -0.61098E-03 86312   0.320E-01    0.705E-01
DAV:  18    -0.882138234068E+03    0.10595E-03   -0.89793E-03 83168   0.357E-01    0.439E-01
DAV:  19    -0.882137118139E+03    0.11159E-02   -0.37485E-03 84656   0.218E-01    0.230E-01
DAV:  20    -0.882137122765E+03   -0.46255E-05   -0.11465E-03 81936   0.175E-01    0.182E-01
DAV:  21    -0.882137224189E+03   -0.10142E-03   -0.26739E-04 75648   0.574E-02    0.275E-01
DAV:  22    -0.882137324902E+03   -0.10071E-03   -0.85134E-05 49840   0.598E-02    0.360E-01
DAV:  23    -0.882137207719E+03    0.11718E-03   -0.74772E-05 56168   0.380E-02    0.310E-01
DAV:  24    -0.882137143884E+03    0.63836E-04   -0.19321E-05 37272   0.377E-02    0.275E-01
DAV:  25    -0.882137051281E+03    0.92603E-04   -0.19620E-05 36048   0.228E-02    0.218E-01
DAV:  26    -0.882136993630E+03    0.57651E-04   -0.12824E-05 35088   0.236E-02    0.181E-01
DAV:  27    -0.882136961215E+03    0.32415E-04   -0.13322E-05 35088   0.182E-02    0.161E-01
DAV:  28    -0.882136988826E+03   -0.27611E-04   -0.81558E-06 35088   0.202E-02    0.181E-01
DAV:  29    -0.882136929626E+03    0.59200E-04   -0.20233E-05 35432   0.214E-02    0.143E-01
DAV:  30    -0.882136836099E+03    0.93526E-04   -0.42850E-05 37896   0.271E-02    0.838E-02
DAV:  31    -0.882136871878E+03   -0.35778E-04   -0.13116E-05 33096   0.241E-02    0.110E-01
DAV:  32    -0.882136794998E+03    0.76880E-04   -0.67169E-05 42352   0.245E-02    0.727E-02
DAV:  33    -0.882136797879E+03   -0.28811E-05   -0.10099E-05 32680   0.219E-02
   1 F= -.88213680E+03 E0= -.88210582E+03  d E =-.619515E-01  mag=    -0.1283
```

This is critic2's table, with the atoms in order of atomic number. Volumes are in bohr³, each of 0.14818 Å³. The last column has the valence electrons in each basin, and the columns cp, ncp and mult, which label the sites, aren't used. Nor are Pop and Lap, the sums of the whole density and its Laplacian, which the cusps spoil.

```
* Integrated atomic properties
# Integrable properties 1 to 4
# Id   cp   ncp   Name  Z   mult     Volume            Pop             Lap          electrons
  1    1    1      O    8   --   8.13146132E+01  9.17207768E+00 -5.00116489E-01  7.12025228E+00
  2    2    2      O    8   --   7.59982262E+01  9.18678647E+00  3.84384872E+00  7.16339245E+00
  3    3    3      O    8   --   8.18919665E+01  9.07723878E+00 -1.23481645E-01  7.08653120E+00
  4    4    4      O    8   --   7.32611791E+01  8.98643978E+00  1.35539128E-01  6.99460920E+00
  5    5    5      O    8   --   8.11065608E+01  9.16578685E+00 -2.45581151E-01  7.17730381E+00
  6    6    6      O    8   --   7.75853145E+01  9.12404424E+00  9.22215991E-02  7.13855425E+00
  7    7    7      O    8   --   7.01598735E+01  9.00832386E+00  1.77307117E-01  7.01449129E+00
  8    8    8      O    8   --   7.40306920E+01  8.97300680E+00 -7.39634954E-01  6.99513054E+00
  9    9    9      O    8   --   7.82317296E+01  9.15268289E+00  5.19435190E-01  7.13619056E+00
  10   10   10     O    8   --   6.97065375E+01  9.10666626E+00 -4.50792439E-01  7.07403500E+00
  11   11   11     O    8   --   7.63939171E+01  9.06933925E+00 -1.24243891E+00  7.07625454E+00
  12   12   12     O    8   --   7.09824138E+01  8.98479290E+00  1.06720272E+00  7.00870293E+00
  13   13   13     O    8   --   8.51699070E+01  9.28527313E+00  3.68240256E+00  7.22548837E+00
  14   14   14     O    8   --   7.48789422E+01  9.09329203E+00 -2.32371401E-01  7.09387925E+00
  15   15   15     O    8   --   8.17139398E+01  9.16849300E+00 -1.00456487E+00  7.16095663E+00
  16   16   16     O    8   --   7.29172262E+01  9.04826350E+00 -2.83492300E-01  6.98538257E+00
  17   17   17     O    8   --   7.83893188E+01  9.15299342E+00 -1.13101254E+00  7.16955880E+00
  18   18   18     O    8   --   7.82825670E+01  9.18514865E+00 -2.30031404E-01  7.19310810E+00
  19   19   19     O    8   --   7.72453046E+01  9.06513355E+00 -2.38061165E-01  7.05527285E+00
  20   20   20     O    8   --   7.66043202E+01  9.08769505E+00  1.77419256E+00  7.06373232E+00
  21   21   21     O    8   --   7.23355543E+01  9.15837648E+00  2.24833957E+00  7.12624492E+00
  22   22   22     O    8   --   7.40917894E+01  9.00324367E+00 -9.31264362E-01  7.01932245E+00
  23   23   23     O    8   --   7.62991961E+01  9.11328410E+00  1.25623269E+00  7.06578423E+00
  24   24   24     O    8   --   7.19865557E+01  9.03401345E+00  1.46949012E-01  7.01670443E+00
  25   25   25     Ga   31  --   5.55168866E+01  2.83141790E+01  1.26698615E-01  1.10758539E+01
  26   26   26     Ga   31  --   5.65537383E+01  2.82591735E+01 -5.94302533E-01  1.10831842E+01
  27   27   27     Ga   31  --   5.35278626E+01  2.87325473E+01  1.41630150E-01  1.10653319E+01
  28   28   28     Ga   31  --   5.56609239E+01  2.79766849E+01  1.90239188E-01  1.10844891E+01
  29   29   29     Ir   77  --   8.64056323E+01  7.18640717E+01  7.25175975E-01  1.52603125E+01
  30   30   30     Ir   77  --   8.64457258E+01  7.56970007E+01  1.23453415E+00  1.52944979E+01
  31   31   31     Ir   77  --   8.18158673E+01  7.16684150E+01 -1.62032888E-01  1.52403109E+01
  32   32   32     Ir   77  --   9.78827350E+01  7.35163971E+01 -2.24589442E+00  1.56451254E+01
  33   33   33     Ir   77  --   8.19748150E+01  8.03981515E+01 -3.07800094E-01  1.51971439E+01
  34   34   34     Ir   77  --   8.25839435E+01  7.45852318E+01 -5.60545227E-01  1.52465646E+01
  35   35   35     Pb   82  --   1.31327536E+02  8.42178061E+01 -7.51916440E+00  1.46269975E+01
  36   36   36     Pb   82  --   1.30321900E+02  7.78874754E+01 -2.42950339E-01  1.45978457E+01
  37   37   37     Pb   82  --   1.17589431E+02  8.16983907E+01 -3.80684559E+00  1.44999808E+01
  38   38   38     Pb   82  --   1.22132029E+02  7.70412189E+01  1.31770396E+00  1.45102801E+01
  39   39   39     Pb   82  --   1.33263220E+02  7.84305333E+01  2.42852284E+00  1.46406076E+01
  40   40   40     Pb   82  --   1.43296627E+02  7.69771670E+01  1.68420340E+00  1.47705922E+01
------------------------------------------------------------------------------------------------
  Sum                            3.34687652E+03  1.25566684E+03 -1.03347331E-10  3.94000001E+02
```

critic2 took 10.7 s, reading the grids included, with 16 threads (AMD EPYC).

The basins hold 394.000 of the cell's 394 valence electrons, and fill 495.96 of its 495.96 Å³. An atom's charge is the valence count that the calculation gives it, less the electrons N in its basin. Its radius is that of a sphere of the basin's volume.

The moments are sums of VASP's spin density in soft-edged spheres round the atoms, as large as can be without overlapping. They miss the spin between the spheres, so they can lie below VASP's projected moments.

| Site | Atoms | Fractional position | Valence | N | Charge (e) | Volume (Å³) | Radius (Å) | Moment in a sphere (μB) |
| --- | --- | --- | --- | --- | --- | --- | --- | --- |
| Ga1 | 1 | 0.840 0.361 0.639 | 13 | 11.076 | +1.924 | 8.23 | 1.25 | 0.00 |
| Ga2 | 1 | 0.175 0.627 0.368 | 13 | 11.083 | +1.917 | 8.38 | 1.26 | 0.00 |
| Ga3 | 1 | 0.090 0.132 0.905 | 13 | 11.065 | +1.935 | 7.93 | 1.24 | 0.00 |
| Ga4 | 1 | 0.330 0.857 0.135 | 13 | 11.085 | +1.915 | 8.25 | 1.25 | 0.00 |
| Ir1 | 1 | 0.756 0.245 0.247 | 17 | 15.260 | +1.740 | 12.80 | 1.45 | 0.00 |
| Ir2 | 1 | 0.001 0.488 0.993 | 17 | 15.294 | +1.706 | 12.81 | 1.45 | -0.02 |
| Ir3 | 1 | 0.255 0.241 0.247 | 17 | 15.240 | +1.760 | 12.12 | 1.43 | 0.00 |
| Ir4 | 1 | 0.265 0.756 0.752 | 17 | 15.645 | +1.355 | 14.50 | 1.51 | 0.00 |
| Ir5 | 1 | 0.506 0.001 0.499 | 17 | 15.197 | +1.803 | 12.15 | 1.43 | 0.00 |
| Ir6 | 1 | 0.766 0.753 0.755 | 17 | 15.247 | +1.753 | 12.24 | 1.43 | -0.01 |
| Pb1 | 1 | 0.861 0.860 0.125 | 16 | 14.627 | +1.373 | 19.46 | 1.67 | 0.00 |
| Pb2 | 1 | 0.496 0.494 0.005 | 16 | 14.598 | +1.402 | 19.31 | 1.66 | 0.00 |
| Pb3 | 1 | 0.554 0.070 0.876 | 16 | 14.500 | +1.500 | 17.42 | 1.61 | 0.00 |
| Pb4 | 1 | 0.345 0.370 0.622 | 16 | 14.510 | +1.490 | 18.10 | 1.63 | 0.00 |
| Pb5 | 1 | 0.670 0.622 0.386 | 16 | 14.641 | +1.359 | 19.75 | 1.68 | 0.00 |
| Pb6 | 1 | 0.010 0.004 0.514 | 16 | 14.771 | +1.229 | 21.23 | 1.72 | 0.00 |
| O1 | 1 | 0.913 0.486 0.362 | 6 | 7.120 | -1.120 | 12.05 | 1.42 | 0.00 |
| O2 | 1 | 0.088 0.675 0.169 | 6 | 7.163 | -1.163 | 11.26 | 1.39 | -0.01 |
| O3 | 1 | 0.097 0.513 0.639 | 6 | 7.087 | -1.087 | 12.14 | 1.43 | 0.00 |
| O4 | 1 | 0.817 0.616 0.914 | 6 | 6.995 | -0.995 | 10.86 | 1.37 | -0.02 |
| O5 | 1 | 0.941 0.291 0.823 | 6 | 7.177 | -1.177 | 12.02 | 1.42 | 0.00 |
| O6 | 1 | 0.696 0.533 0.610 | 6 | 7.139 | -1.139 | 11.50 | 1.40 | 0.00 |
| O7 | 1 | 0.534 0.346 0.233 | 6 | 7.014 | -1.014 | 10.40 | 1.35 | 0.00 |
| O8 | 1 | 0.761 0.316 0.046 | 6 | 6.995 | -0.995 | 10.97 | 1.38 | 0.00 |
| O9 | 1 | 0.325 0.465 0.387 | 6 | 7.136 | -1.136 | 11.59 | 1.40 | 0.00 |
| O10 | 1 | 0.178 0.347 0.070 | 6 | 7.074 | -1.074 | 10.33 | 1.35 | 0.00 |
| O11 | 1 | 0.247 0.680 0.954 | 6 | 7.076 | -1.076 | 11.32 | 1.39 | 0.00 |
| O12 | 1 | 0.480 0.642 0.766 | 6 | 7.009 | -1.009 | 10.52 | 1.36 | 0.00 |
| O13 | 1 | 0.336 0.244 0.857 | 6 | 7.226 | -1.226 | 12.62 | 1.44 | 0.00 |
| O14 | 1 | 0.581 0.193 0.664 | 6 | 7.094 | -1.094 | 11.10 | 1.38 | 0.00 |
| O15 | 1 | 0.587 0.003 0.125 | 6 | 7.161 | -1.161 | 12.11 | 1.42 | 0.00 |
| O16 | 1 | 0.313 0.105 0.406 | 6 | 6.985 | -0.985 | 10.81 | 1.37 | 0.00 |
| O17 | 1 | 0.425 0.809 0.330 | 6 | 7.170 | -1.170 | 11.62 | 1.40 | 0.00 |
| O18 | 1 | 0.186 0.024 0.092 | 6 | 7.193 | -1.193 | 11.60 | 1.40 | 0.00 |
| O19 | 1 | 0.054 0.882 0.754 | 6 | 7.055 | -1.055 | 11.45 | 1.40 | 0.00 |
| O20 | 1 | 0.266 0.815 0.545 | 6 | 7.064 | -1.064 | 11.35 | 1.39 | 0.00 |
| O21 | 1 | 0.830 0.965 0.906 | 6 | 7.126 | -1.126 | 10.72 | 1.37 | 0.00 |
| O22 | 1 | 0.700 0.890 0.596 | 6 | 7.019 | -1.019 | 10.98 | 1.38 | 0.00 |
| O23 | 1 | 0.750 0.182 0.456 | 6 | 7.066 | -1.066 | 11.31 | 1.39 | 0.00 |
| O24 | 1 | 0.976 0.141 0.268 | 6 | 7.017 | -1.017 | 10.67 | 1.37 | 0.00 |

For an error bar the charges were found again in r²SCAN with lighter settings: 500 eV, a 4×3×3 mesh, a grid of 100×108×144 points and no rVV10.

```
* Integrated atomic properties
# Integrable properties 1 to 4
# Id   cp   ncp   Name  Z   mult     Volume            Pop             Lap          electrons
  1    1    1      O    8   --   8.09612658E+01  9.09916541E+00  2.20806236E+00  7.11631448E+00
  2    2    2      O    8   --   7.63015138E+01  9.19709737E+00 -9.53968028E+00  7.16704316E+00
  3    3    3      O    8   --   8.15647047E+01  9.05998670E+00 -3.99705357E-01  7.08292928E+00
  4    4    4      O    8   --   7.34060768E+01  8.94990588E+00  1.56520413E+00  6.99576978E+00
  5    5    5      O    8   --   8.15375932E+01  9.14258235E+00  3.03084336E-01  7.18208013E+00
  6    6    6      O    8   --   7.75733126E+01  9.10395737E+00 -4.47341491E+00  7.13960017E+00
  7    7    7      O    8   --   6.99367060E+01  8.97255215E+00  9.68914638E-01  7.01250636E+00
  8    8    8      O    8   --   7.41487908E+01  9.01286123E+00  3.91941500E-01  6.99894222E+00
  9    9    9      O    8   --   7.80614618E+01  9.10150367E+00 -9.73307664E-01  7.13573915E+00
  10   10   10     O    8   --   6.98090653E+01  9.05848073E+00 -3.74592904E-01  7.07594881E+00
  11   11   11     O    8   --   7.67688269E+01  9.03196129E+00 -2.55906411E-01  7.08263147E+00
  12   12   12     O    8   --   7.06736739E+01  8.99762384E+00 -6.43857985E-02  7.00653085E+00
  13   13   13     O    8   --   8.52060721E+01  9.17964272E+00 -8.19032846E-01  7.22586416E+00
  14   14   14     O    8   --   7.50237966E+01  9.09910447E+00 -2.95809011E-01  7.09701116E+00
  15   15   15     O    8   --   8.14273438E+01  9.13022921E+00 -1.04120384E+00  7.15856942E+00
  16   16   16     O    8   --   7.30950653E+01  8.94792251E+00 -1.75928443E-01  6.98709821E+00
  17   17   17     O    8   --   7.85830739E+01  9.12696362E+00  2.97321048E+00  7.17211370E+00
  18   18   18     O    8   --   7.80896842E+01  9.14937918E+00 -1.00590117E+00  7.19129897E+00
  19   19   19     O    8   --   7.71209752E+01  9.01472246E+00  5.13479953E-01  7.05433673E+00
  20   20   20     O    8   --   7.68965295E+01  9.04077182E+00 -9.99254413E-01  7.06895035E+00
  21   21   21     O    8   --   7.22722577E+01  9.11840036E+00  2.72604204E+00  7.12691611E+00
  22   22   22     O    8   --   7.41823807E+01  9.10383206E+00 -3.78549240E-01  7.02072659E+00
  23   23   23     O    8   --   7.66465323E+01  9.05295014E+00 -2.72948546E+00  7.07124771E+00
  24   24   24     O    8   --   7.17984946E+01  8.97617988E+00  3.24296078E-01  7.01468771E+00
  25   25   25     Ga   31  --   5.56763410E+01  5.31552291E+01  2.64258034E+00  1.10790239E+01
  26   26   26     Ga   31  --   5.67126988E+01  2.81177676E+01  1.04047804E+00  1.10859942E+01
  27   27   27     Ga   31  --   5.34333907E+01  2.86936463E+01 -2.66623169E-01  1.10657302E+01
  28   28   28     Ga   31  --   5.58389743E+01  2.76527672E+01  3.27247078E-01  1.10878851E+01
  29   29   29     Ir   77  --   8.65853942E+01  6.92724066E+01  1.48629151E-01  1.52609167E+01
  30   30   30     Ir   77  --   8.59161123E+01  7.62902656E+01 -6.85753918E-01  1.52896963E+01
  31   31   31     Ir   77  --   8.20883646E+01  7.02580972E+01 -2.07222576E-01  1.52409145E+01
  32   32   32     Ir   77  --   9.77751255E+01  6.92118488E+01  7.90328300E-01  1.56423959E+01
  33   33   33     Ir   77  --   8.15516454E+01  7.52051067E+01  4.36032946E-01  1.51932541E+01
  34   34   34     Ir   77  --   8.26003222E+01  6.96423129E+01 -4.38826342E-01  1.52445611E+01
  35   35   35     Pb   82  --   1.31333427E+02  1.02456462E+02  1.22667822E+01  1.46245426E+01
  36   36   36     Pb   82  --   1.30211101E+02  7.39837214E+01 -3.90571226E-01  1.45946584E+01
  37   37   37     Pb   82  --   1.17571816E+02  7.43059339E+01  1.85995487E+00  1.44958232E+01
  38   38   38     Pb   82  --   1.22101548E+02  7.46192565E+01  6.33407279E-01  1.45079016E+01
  39   39   39     Pb   82  --   1.33349460E+02  7.88683091E+01 -4.97307799E+00  1.46385913E+01
  40   40   40     Pb   82  --   1.43045600E+02  7.90637971E+01 -1.63144281E+00  1.47632588E+01
------------------------------------------------------------------------------------------------
  Sum                            3.34687652E+03  1.26846470E+03 -1.31707978E-11  3.94000005E+02
```

critic2 took 3.5 s, reading the grids included, with 16 threads (AMD EPYC).

The error bar is the size of the change in each element's mean. It covers the settings, but neither the functional nor the choice of how to divide space.

| Element | First run (e) | Lighter settings (e) | ± |
| --- | --- | --- | --- |
| Ga | +1.923 | +1.920 | 0.002 |
| Ir | +1.686 | +1.688 | 0.002 |
| Pb | +1.392 | +1.396 | 0.004 |
| O | -1.090 | -1.091 | 0.001 |

Hirshfeld's rule divides space otherwise. It shares the density at each point among the atoms in proportion to their free, neutral densities, and usually gives smaller charges. Here it was applied to the smooth valence density of the first run.

```
* Integrated atomic properties
# Integrable properties 1 to 4
# Id   cp   ncp   Name  Z   mult     Volume            Pop             Lap          electrons
  1    1    1      O    8   --   5.34022411E+01  8.37027816E+00 -2.10407445E+00  6.31129823E+00
  2    2    2      O    8   --   4.94688146E+01  8.31759587E+00 -2.26928834E+00  6.28691511E+00
  3    3    3      O    8   --   5.41086990E+01  8.29888597E+00 -2.06640147E+00  6.30167110E+00
  4    4    4      O    8   --   4.96245874E+01  8.22611353E+00 -2.11301667E+00  6.22655328E+00
  5    5    5      O    8   --   5.22051792E+01  8.30564911E+00 -2.19680097E+00  6.31054028E+00
  6    6    6      O    8   --   5.02864938E+01  8.27221309E+00 -2.28506347E+00  6.27921011E+00
  7    7    7      O    8   --   4.79924372E+01  8.22707896E+00 -2.18325454E+00  6.22519367E+00
  8    8    8      O    8   --   5.04035813E+01  8.21274953E+00 -2.14399947E+00  6.22847767E+00
  9    9    9      O    8   --   5.03366664E+01  8.30062348E+00 -2.27136731E+00  6.27651758E+00
  10   10   10     O    8   --   4.68395569E+01  8.27290962E+00 -2.25774430E+00  6.23240520E+00
  11   11   11     O    8   --   5.03039366E+01  8.23863062E+00 -2.23860901E+00  6.23943523E+00
  12   12   12     O    8   --   4.84438808E+01  8.20813512E+00 -2.18391514E+00  6.22460097E+00
  13   13   13     O    8   --   5.33999586E+01  8.40850034E+00 -2.32616829E+00  6.34116272E+00
  14   14   14     O    8   --   5.02850772E+01  8.28964731E+00 -2.20944732E+00  6.28302664E+00
  15   15   15     O    8   --   5.25836007E+01  8.32482045E+00 -2.23998581E+00  6.31072212E+00
  16   16   16     O    8   --   4.96228661E+01  8.29480609E+00 -2.09201594E+00  6.22393113E+00
  17   17   17     O    8   --   5.08130688E+01  8.28982838E+00 -2.24457579E+00  6.29944180E+00
  18   18   18     O    8   --   4.98769353E+01  8.28273145E+00 -2.34405376E+00  6.28370581E+00
  19   19   19     O    8   --   5.13047431E+01  8.26360186E+00 -2.20721414E+00  6.24803332E+00
  20   20   20     O    8   --   5.03883532E+01  8.26748716E+00 -2.20083235E+00  6.23742169E+00
  21   21   21     O    8   --   4.83262582E+01  8.31310727E+00 -2.28844752E+00  6.27275894E+00
  22   22   22     O    8   --   5.00895185E+01  8.22932094E+00 -2.15042576E+00  6.23809917E+00
  23   23   23     O    8   --   5.03970334E+01  8.29562500E+00 -2.19453708E+00  6.24204766E+00
  24   24   24     O    8   --   4.90612502E+01  8.25767079E+00 -2.16854223E+00  6.23268393E+00
  25   25   25     Ga   31  --   1.06861123E+02  2.97983630E+01  3.71784723E+00  1.25684555E+01
  26   26   26     Ga   31  --   1.07771830E+02  2.97295235E+01  3.66104277E+00  1.25619979E+01
  27   27   27     Ga   31  --   1.02095981E+02  3.02212605E+01  3.76467647E+00  1.25613220E+01
  28   28   28     Ga   31  --   1.06205064E+02  2.94566454E+01  3.60450940E+00  1.25729605E+01
  29   29   29     Ir   77  --   1.23752319E+02  7.32582525E+01  3.56898933E+00  1.66706736E+01
  30   30   30     Ir   77  --   1.21674923E+02  7.70638243E+01  3.45476327E+00  1.66780161E+01
  31   31   31     Ir   77  --   1.18251944E+02  7.30860223E+01  3.52059016E+00  1.66762017E+01
  32   32   32     Ir   77  --   1.27987213E+02  7.46272803E+01  2.82918805E+00  1.67668986E+01
  33   33   33     Ir   77  --   1.18954728E+02  8.18434455E+01  3.52339041E+00  1.66609222E+01
  34   34   34     Ir   77  --   1.18841963E+02  7.60007138E+01  3.50359316E+00  1.66796509E+01
  35   35   35     Pb   82  --   1.64290446E+02  8.51411714E+01  2.90222723E+00  1.55572915E+01
  36   36   36     Pb   82  --   1.63839129E+02  7.88182031E+01  2.99673330E+00  1.55347456E+01
  37   37   37     Pb   82  --   1.55849684E+02  8.27153693E+01  3.27036703E+00  1.55259494E+01
  38   38   38     Pb   82  --   1.60439014E+02  7.80499721E+01  3.24416861E+00  1.55262333E+01
  39   39   39     Pb   82  --   1.67280497E+02  7.93418734E+01  2.90934032E+00  1.55588638E+01
  40   40   40     Pb   82  --   1.73215922E+02  7.77469093E+01  2.50835439E+00  1.55439651E+01
------------------------------------------------------------------------------------------------
  Sum                            3.34687652E+03  1.25566684E+03 -6.81660062E-10  3.94000001E+02
```

critic2 took 17.4 s, reading the grids included, with 16 threads (AMD EPYC).

| Element | Valence | Mean N | Hirshfeld charge (e) | Bader charge (e) |
| --- | --- | --- | --- | --- |
| Ga | 13 | 12.566 | +0.434 | +1.923 |
| Ir | 17 | 16.689 | +0.311 | +1.686 |
| Pb | 16 | 15.541 | +0.459 | +1.392 |
| O | 6 | 6.265 | -0.265 | -1.090 |

The nominal charges are oxidation states that were assumed with the composition, and not calculated, so they need not be this structure's. Against them the mean Bader charges are Ga +1.92 for +3 (64%), Ir +1.69 for +4 (42%), Pb +1.39 for +2 (70%) and O -1.09 for -2 (55%).

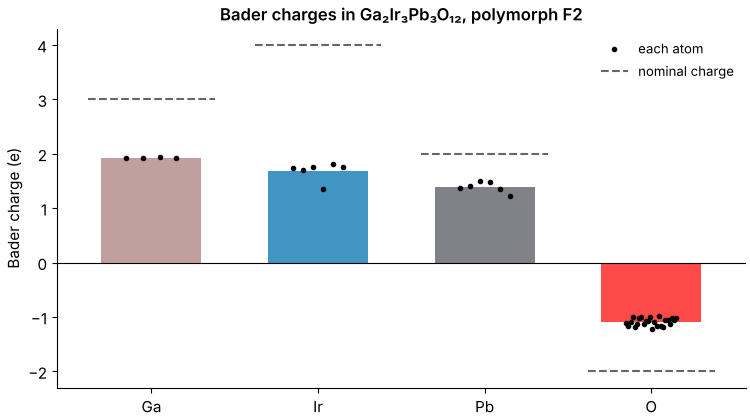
Ordering F2-1 (P1). The Bader charge of each atom (dots) and each element's mean (bars), with the assumed nominal charges (dashed).

Neighbours are pairs with no third atom in the sphere that they span, and within 1.2 times either atom's nearest distance, with each distance scaled by the two covalent radii. A contact with under a fifth of the density of the densest one between the same elements is left out, as is one whose line dips twice. Along each pair's straight line the density of all electrons was interpolated, and its least value found. That lies close to the bond critical point of an unbent bond. It is low where closed shells touch, and higher where electrons are shared. Its place divides the distance into two radii.

| Pair | Distance (Å) | In the cell | Least density (e/Å³) | First radius (Å) | Second radius (Å) |
| --- | --- | --- | --- | --- | --- |
| Ir5–O16 | 1.915 | 1 | 1.033 | 1.00 | 0.92 |
| Ir6–O4 | 1.938 | 1 | 0.978 | 1.01 | 0.93 |
| Ir3–O16 | 1.947 | 1 | 0.945 | 1.01 | 0.93 |
| Ir2–O4 | 1.950 | 1 | 0.940 | 1.01 | 0.94 |
| Ir5–O22 | 1.957 | 1 | 0.920 | 1.02 | 0.94 |
| Ir3–O7 | 1.964 | 1 | 0.918 | 1.02 | 0.94 |
| Ir1–O24 | 1.969 | 1 | 0.902 | 1.02 | 0.95 |
| Ir5–O14 | 1.969 | 1 | 0.937 | 1.02 | 0.95 |
| Ir6–O22 | 1.971 | 1 | 0.885 | 1.02 | 0.95 |
| Ir1–O7 | 1.972 | 1 | 0.892 | 1.03 | 0.95 |
| Ir3–O10 | 1.975 | 1 | 0.895 | 1.03 | 0.95 |
| Ir3–O24 | 1.982 | 1 | 0.880 | 1.03 | 0.95 |
| Ir2–O10 | 1.984 | 1 | 0.870 | 1.03 | 0.95 |
| Ir1–O1 | 1.991 | 1 | 0.875 | 1.04 | 0.96 |
| Ir4–O12 | 1.994 | 1 | 0.852 | 1.04 | 0.96 |
| Ir5–O17 | 1.996 | 1 | 0.867 | 1.04 | 0.96 |
| Ir3–O9 | 1.999 | 1 | 0.843 | 1.04 | 0.96 |
| Ir6–O21 | 2.001 | 1 | 0.848 | 1.04 | 0.96 |
| Ir2–O2 | 2.009 | 1 | 0.827 | 1.04 | 0.96 |
| Ir6–O12 | 2.009 | 1 | 0.827 | 1.04 | 0.96 |
| Ir6–O6 | 2.013 | 1 | 0.818 | 1.05 | 0.97 |
| Ir4–O3 | 2.017 | 1 | 0.838 | 1.07 | 0.95 |
| Ir6–O19 | 2.020 | 1 | 0.831 | 1.05 | 0.97 |
| Ir2–O8 | 2.026 | 1 | 0.796 | 1.05 | 0.97 |
| Ir1–O8 | 2.029 | 1 | 0.792 | 1.06 | 0.97 |
| Ir5–O23 | 2.032 | 1 | 0.803 | 1.06 | 0.98 |
| Ir2–O5 | 2.045 | 1 | 0.771 | 1.06 | 0.98 |
| Ir3–O18 | 2.045 | 1 | 0.763 | 1.06 | 0.98 |
| Ir5–O20 | 2.046 | 1 | 0.774 | 1.06 | 0.98 |
| Ir4–O19 | 2.047 | 1 | 0.753 | 1.06 | 0.98 |
| Ir1–O15 | 2.048 | 1 | 0.748 | 1.06 | 0.98 |
| Ir4–O20 | 2.057 | 1 | 0.734 | 1.07 | 0.99 |
| Ir4–O11 | 2.059 | 1 | 0.727 | 1.07 | 0.99 |
| Ir2–O11 | 2.063 | 1 | 0.735 | 1.07 | 0.99 |
| Ir1–O23 | 2.075 | 1 | 0.702 | 1.08 | 1.00 |
| Ga2–O1 | 1.868 | 1 | 0.790 | 0.90 | 0.97 |
| Ga1–O3 | 1.880 | 1 | 0.768 | 0.90 | 0.98 |
| Ga3–O13 | 1.887 | 1 | 0.755 | 0.91 | 0.98 |
| Ga4–O15 | 1.887 | 1 | 0.760 | 0.91 | 0.98 |
| Ga2–O9 | 1.896 | 1 | 0.734 | 0.91 | 0.99 |
| Ga4–O18 | 1.918 | 1 | 0.698 | 0.92 | 1.00 |
| Ga1–O5 | 1.924 | 1 | 0.686 | 0.92 | 1.00 |
| Ga3–O21 | 1.933 | 1 | 0.686 | 0.93 | 1.01 |
| Ga4–O17 | 1.933 | 1 | 0.679 | 0.93 | 1.01 |
| Ga1–O6 | 1.934 | 1 | 0.671 | 0.93 | 1.01 |
| Ga2–O2 | 1.959 | 1 | 0.634 | 0.94 | 1.02 |
| Ga3–O5 | 1.976 | 1 | 0.608 | 0.95 | 1.03 |
| Ga4–O2 | 1.988 | 1 | 0.612 | 0.95 | 1.03 |
| Ga1–O14 | 2.001 | 1 | 0.586 | 0.96 | 1.04 |
| Ga4–O11 | 2.003 | 1 | 0.585 | 0.96 | 1.04 |
| Ga2–O20 | 2.019 | 1 | 0.565 | 0.97 | 1.05 |
| Ga1–O23 | 2.025 | 1 | 0.555 | 0.97 | 1.05 |
| Ga2–O17 | 2.045 | 1 | 0.537 | 0.98 | 1.06 |
| Ga3–O10 | 2.076 | 1 | 0.489 | 1.00 | 1.08 |
| Ga3–O18 | 2.086 | 1 | 0.472 | 1.00 | 1.08 |
| Ir4–Pb3 | 2.707 | 1 | 0.431 | 1.30 | 1.41 |
| Pb2–O13 | 2.189 | 1 | 0.599 | 1.16 | 1.03 |
| Pb5–O6 | 2.266 | 1 | 0.504 | 1.20 | 1.07 |
| Pb1–O21 | 2.280 | 1 | 0.492 | 1.21 | 1.07 |
| Pb4–O12 | 2.281 | 1 | 0.497 | 1.21 | 1.07 |
| Pb3–O14 | 2.310 | 1 | 0.456 | 1.22 | 1.09 |
| Pb3–O8 | 2.330 | 1 | 0.452 | 1.23 | 1.10 |
| Pb1–O24 | 2.340 | 1 | 0.434 | 1.24 | 1.10 |
| Pb3–O21 | 2.345 | 1 | 0.419 | 1.24 | 1.10 |
| Pb5–O7 | 2.351 | 1 | 0.425 | 1.25 | 1.10 |
| Pb5–O1 | 2.353 | 1 | 0.415 | 1.25 | 1.11 |
| Pb3–O13 | 2.358 | 1 | 0.406 | 1.25 | 1.11 |
| Pb4–O9 | 2.391 | 1 | 0.386 | 1.27 | 1.12 |
| Pb4–O3 | 2.400 | 1 | 0.382 | 1.27 | 1.13 |
| Pb1–O18 | 2.401 | 1 | 0.381 | 1.27 | 1.13 |
| Pb5–O9 | 2.414 | 1 | 0.369 | 1.28 | 1.13 |
| Pb3–O15 | 2.424 | 1 | 0.364 | 1.28 | 1.14 |
| Pb6–O22 | 2.442 | 1 | 0.350 | 1.29 | 1.15 |
| Pb2–O10 | 2.454 | 1 | 0.336 | 1.30 | 1.15 |
| Pb4–O14 | 2.486 | 1 | 0.319 | 1.32 | 1.17 |
| Pb1–O2 | 2.490 | 1 | 0.313 | 1.32 | 1.17 |
| Pb4–O6 | 2.497 | 1 | 0.309 | 1.32 | 1.17 |
| Pb4–O13 | 2.499 | 1 | 0.301 | 1.32 | 1.17 |
| Pb6–O19 | 2.517 | 1 | 0.301 | 1.33 | 1.18 |
| Pb2–O7 | 2.522 | 1 | 0.295 | 1.34 | 1.19 |
| Pb6–O16 | 2.536 | 1 | 0.285 | 1.34 | 1.19 |
| Pb1–O15 | 2.550 | 1 | 0.277 | 1.35 | 1.20 |
| Pb2–O4 | 2.575 | 1 | 0.266 | 1.36 | 1.21 |
| Pb1–O4 | 2.591 | 1 | 0.260 | 1.37 | 1.22 |
| Pb5–O17 | 2.606 | 1 | 0.244 | 1.38 | 1.22 |
| Pb2–O12 | 2.609 | 1 | 0.247 | 1.38 | 1.23 |
| Pb2–O11 | 2.622 | 1 | 0.242 | 1.39 | 1.23 |
| Pb6–O24 | 2.630 | 1 | 0.237 | 1.39 | 1.24 |
| Pb6–O23 | 2.647 | 1 | 0.230 | 1.40 | 1.24 |
| Pb6–O20 | 2.676 | 1 | 0.217 | 1.42 | 1.26 |
| Pb4–Pb6 | 3.090 | 1 | 0.231 | 1.58 | 1.51 |
| Pb1–Pb2 | 3.198 | 1 | 0.177 | 1.60 | 1.60 |
| Pb5–Pb6 | 3.215 | 1 | 0.180 | 1.64 | 1.58 |
| Pb1–Pb5 | 3.459 | 1 | 0.122 | 1.73 | 1.73 |

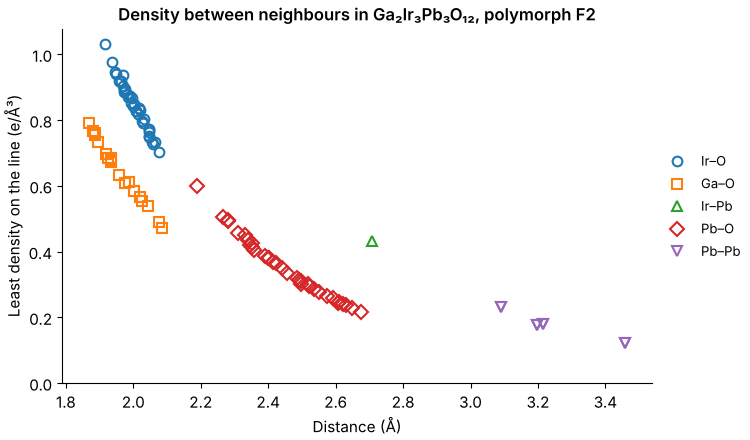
Ordering F2-1 (P1). The least electron density on the straight line between each pair of neighbours, against their distance.

This is the density in e/Å³ along the densest contact of each pair of elements, against the share of the way from the first atom to the second.

| Share | Ir–O, 1.91 Å | Ga–O, 1.87 Å | Ir–Pb, 2.71 Å | Pb–O, 2.19 Å | Pb–Pb, 3.09 Å |
| --- | --- | --- | --- | --- | --- |
| 0.15 | 104 | 51.9 | 22.9 | 51.2 | 17.4 |
| 0.20 | 29.1 | 24.3 | 8.29 | 20.4 | 6.57 |
| 0.25 | 12.7 | 10.1 | 3.48 | 10.5 | 2.49 |
| 0.30 | 6.68 | 4.2 | 1.54 | 5.12 | 1.09 |
| 0.35 | 3.6 | 1.95 | 0.805 | 2.52 | 0.579 |
| 0.40 | 2.04 | 1.11 | 0.535 | 1.34 | 0.361 |
| 0.45 | 1.32 | 0.827 | 0.442 | 0.821 | 0.263 |
| 0.50 | 1.06 | 0.8 | 0.437 | 0.626 | 0.231 |
| 0.55 | 1.06 | 0.929 | 0.502 | 0.61 | 0.249 |
| 0.60 | 1.27 | 1.22 | 0.663 | 0.733 | 0.334 |
| 0.65 | 1.69 | 1.7 | 1.03 | 1.03 | 0.542 |
| 0.70 | 2.37 | 2.43 | 1.97 | 1.58 | 1.05 |
| 0.75 | 3.4 | 3.5 | 4.47 | 2.49 | 2.47 |
| 0.80 | 4.81 | 4.94 | 10.8 | 3.91 | 6.58 |
| 0.85 | 6.58 | 6.76 | 25.2 | 5.81 | 17.4 |

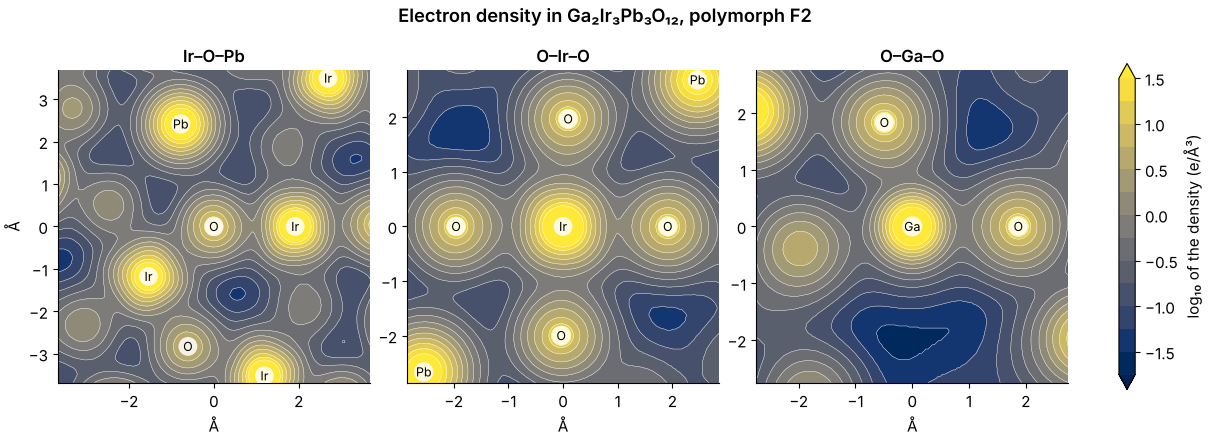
Ordering F2-1 (P1). The density of all electrons in planes through Ir–O–Pb, O–Ir–O and O–Ga–O, with contours a quarter of a decade apart. Atoms within 0.35 Å of a plane are labelled.

The electron localisation function, ELF, is near 1 where electrons pair, 0.5 in a uniform gas, and near 0 between closed shells. It was found from the smooth valence orbitals, as the mean of the two spins', on a grid of 48×48×60 points, so it is only qualitative near a nucleus, and means nothing inside the cores. These are its values along the same lines.

| Share | Ir–O | Ga–O | Ir–Pb | Pb–O | Pb–Pb |
| --- | --- | --- | --- | --- | --- |
| 0.25 | 0.73 | 0.05 | 0.42 | 0.16 | 0.31 |
| 0.30 | 0.61 | 0.11 | 0.22 | 0.15 | 0.47 |
| 0.35 | 0.42 | 0.16 | 0.15 | 0.23 | 0.50 |
| 0.40 | 0.26 | 0.18 | 0.17 | 0.31 | 0.45 |
| 0.45 | 0.17 | 0.20 | 0.27 | 0.31 | 0.40 |
| 0.50 | 0.20 | 0.30 | 0.40 | 0.26 | 0.35 |
| 0.55 | 0.35 | 0.54 | 0.47 | 0.30 | 0.32 |
| 0.60 | 0.59 | 0.75 | 0.51 | 0.49 | 0.35 |
| 0.65 | 0.77 | 0.83 | 0.50 | 0.71 | 0.43 |
| 0.70 | 0.82 | 0.83 | 0.37 | 0.81 | 0.43 |
| 0.75 | 0.80 | 0.80 | 0.21 | 0.83 | 0.28 |

| Pair | Mean ELF where the density is least |
| --- | --- |
| Ir–O | 0.24 |
| Ga–O | 0.22 |
| Ir–Pb | 0.35 |
| Pb–O | 0.17 |
| Pb–Pb | 0.25 |

Its maxima above 0.6 that lie over 0.45 Å from every nucleus mark bonding pairs, lone pairs, or the closed outer shell of an anion or a cation. One this close to a heavy atom can lie inside its core. In a void with almost no density the function is unreliable. Those over 0.5 Å beyond the nearest atom's covalent radius aren't listed. This is the highest beside each site.

| Nearest site | ELF | Fractional position | Distance (Å) | Next nearest | Its distance (Å) |
| --- | --- | --- | --- | --- | --- |
| O3 | 0.89 | 0.104 0.542 0.583 | 0.59 | Ir4 | 2.11 |
| O1 | 0.89 | 0.917 0.458 0.417 | 0.58 | Ga2 | 2.09 |
| O5 | 0.88 | 0.875 0.229 0.833 | 0.60 | Ga3 | 1.95 |
| O8 | 0.88 | 0.708 0.354 0.033 | 0.55 | Pb2 | 2.12 |
| O23 | 0.88 | 0.812 0.146 0.467 | 0.60 | Pb6 | 2.05 |
| O20 | 0.88 | 0.208 0.854 0.533 | 0.58 | Pb6 | 2.09 |
| O16 | 0.87 | 0.229 0.062 0.417 | 0.62 | Pb6 | 1.95 |
| O12 | 0.87 | 0.479 0.604 0.817 | 0.58 | Pb2 | 2.03 |
| O19 | 0.87 | 0.083 0.938 0.800 | 0.55 | Ga3 | 1.75 |
| O24 | 0.87 | 0.979 0.104 0.317 | 0.56 | Pb6 | 2.08 |
| O11 | 0.87 | 0.312 0.646 0.967 | 0.61 | Pb2 | 2.02 |
| O6 | 0.87 | 0.604 0.500 0.600 | 0.62 | Pb4 | 1.90 |
| O21 | 0.87 | 0.771 0.000 0.900 | 0.57 | Pb3 | 1.79 |
| O4 | 0.87 | 0.750 0.583 0.933 | 0.55 | Pb2 | 2.03 |
| O10 | 0.87 | 0.167 0.292 0.017 | 0.62 | Ga3 | 1.47 |
| O17 | 0.87 | 0.500 0.792 0.333 | 0.59 | Pb5 | 2.08 |
| O22 | 0.87 | 0.771 0.938 0.583 | 0.57 | Pb6 | 1.91 |
| O18 | 0.87 | 0.104 0.979 0.100 | 0.61 | Pb1 | 1.79 |
| O15 | 0.86 | 0.583 0.021 0.067 | 0.57 | Pb3 | 1.85 |
| O9 | 0.86 | 0.417 0.500 0.400 | 0.61 | Pb5 | 1.82 |
| O2 | 0.86 | 0.021 0.708 0.167 | 0.62 | Pb1 | 1.90 |
| O7 | 0.86 | 0.521 0.354 0.167 | 0.62 | Pb2 | 1.95 |
| O14 | 0.86 | 0.646 0.250 0.650 | 0.59 | Ga1 | 1.43 |
| O13 | 0.86 | 0.354 0.229 0.800 | 0.60 | Pb4 | 2.07 |

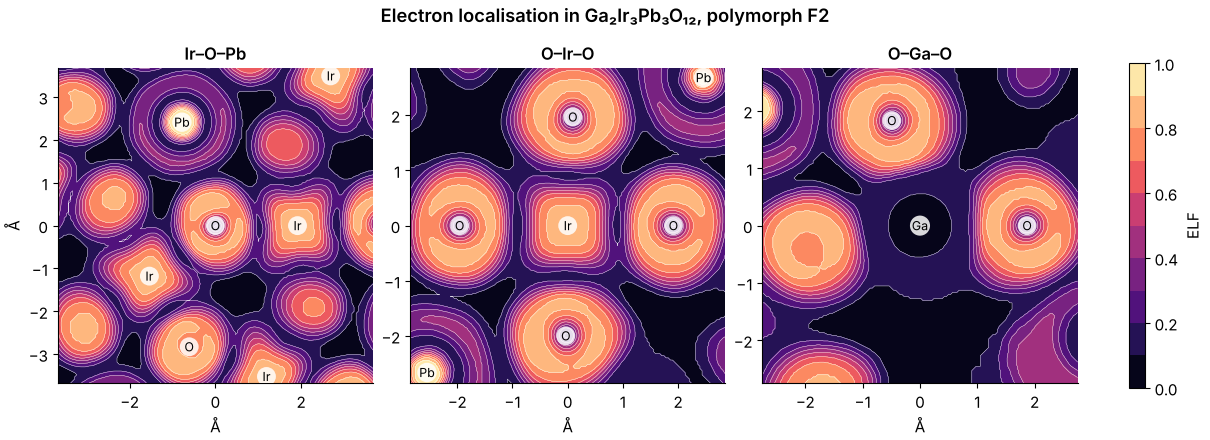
Ordering F2-1 (P1). The electron localisation function of the valence electrons in planes through Ir–O–Pb, O–Ir–O and O–Ga–O. Atoms within 0.35 Å of a plane are labelled, and values inside their cores mean nothing. Any specks or ragged edges where the density is low are numerical noise.

VASP averages an electron's electrostatic energy in the smooth density over a small sphere round each nucleus. Between atoms of one element, a lower energy tends to bind the core electrons more tightly. It isn't a core level, which also feels exchange and correlation, and the true shape of the atom's own shells inside its sphere. So calculated core levels can split by more or less. These are VASP's values in eV, with the atoms in order of atomic number.

```
 average (electrostatic) potential at core
       1-117.5970       2-118.2618       3-117.5509       4-118.7711       5-117.7385
       6-118.5026       7-118.9129       8-118.6728       9-118.5650      10-118.8066
      11-118.7418      12-118.8695      13-118.0094      14-118.1083      15-117.9906
      16-118.8842      17-118.1301      18-118.5424      19-118.5667      20-118.7491
      21-118.5634      22-118.7185      23-118.5983      24-118.8177      25-114.3284
      26-114.4868      27-114.6812      28-114.5445      29 -96.7632      30 -96.7399
      31 -96.9851      32 -96.4812      33 -97.1742      34 -96.9982      35 -54.9741
      36 -54.9897      37 -54.7140      38 -54.7912      39 -54.9347      40 -55.3098
```

| Site | Energy at the core (eV) | Below the element's mean (eV) | Madelung potential of the Bader charges (V) | Of the nominal charges (V) |
| --- | --- | --- | --- | --- |
| Ga1 | -114.328 | -0.18 | -22.89 | -37.98 |
| Ga2 | -114.487 | -0.02 | -21.67 | -35.63 |
| Ga3 | -114.681 | +0.17 | -22.67 | -36.83 |
| Ga4 | -114.544 | +0.03 | -21.00 | -33.74 |
| Ir1 | -96.763 | -0.09 | -21.31 | -44.73 |
| Ir2 | -96.740 | -0.12 | -21.01 | -43.80 |
| Ir3 | -96.985 | +0.13 | -21.34 | -44.67 |
| Ir4 | -96.481 | -0.38 | -15.97 | -38.21 |
| Ir5 | -97.174 | +0.32 | -21.16 | -43.61 |
| Ir6 | -96.998 | +0.14 | -21.43 | -44.22 |
| Pb1 | -54.974 | +0.02 | -11.87 | -19.20 |
| Pb2 | -54.990 | +0.04 | -13.15 | -21.30 |
| Pb3 | -54.714 | -0.24 | -14.50 | -20.66 |
| Pb4 | -54.791 | -0.16 | -15.06 | -23.78 |
| Pb5 | -54.935 | -0.02 | -12.30 | -20.29 |
| Pb6 | -55.310 | +0.36 | -9.81 | -17.25 |
| O1 | -117.597 | -0.85 | +12.53 | +21.94 |
| O2 | -118.262 | -0.18 | +14.72 | +25.48 |
| O3 | -117.551 | -0.89 | +10.96 | +21.41 |
| O4 | -118.771 | +0.33 | +10.81 | +23.77 |
| O5 | -117.739 | -0.71 | +12.83 | +21.63 |
| O6 | -118.503 | +0.06 | +12.19 | +20.82 |
| O7 | -118.913 | +0.47 | +11.28 | +23.31 |
| O8 | -118.673 | +0.23 | +9.84 | +20.85 |
| O9 | -118.565 | +0.12 | +12.96 | +21.97 |
| O10 | -118.807 | +0.36 | +12.12 | +24.63 |
| O11 | -118.742 | +0.30 | +12.62 | +27.01 |
| O12 | -118.870 | +0.42 | +10.54 | +23.56 |
| O13 | -118.009 | -0.44 | +13.59 | +19.22 |
| O14 | -118.108 | -0.34 | +12.00 | +20.55 |
| O15 | -117.991 | -0.45 | +13.92 | +23.76 |
| O16 | -118.884 | +0.44 | +11.66 | +24.71 |
| O17 | -118.130 | -0.31 | +14.88 | +25.30 |
| O18 | -118.542 | +0.10 | +14.31 | +24.25 |
| O19 | -118.567 | +0.12 | +11.72 | +26.05 |
| O20 | -118.749 | +0.30 | +12.36 | +26.17 |
| O21 | -118.563 | +0.12 | +12.89 | +22.52 |
| O22 | -118.719 | +0.27 | +11.58 | +24.74 |
| O23 | -118.598 | +0.15 | +12.09 | +23.60 |
| O24 | -118.818 | +0.37 | +11.59 | +24.20 |

The Madelung potentials are Ewald sums over point charges at the other nuclei. A higher one binds electrons more tightly, but it leaves out the atom's own charge and the shapes of its neighbours, so it need not follow small shifts. Their energy, E = ½ Σ qV, is -10.12 eV per atom with the Bader charges and -35.47 with the nominal ones.

### Ordering F2-2 (P1)

The cell has 40 atoms, and these vectors in Å, which fix the axes x, y and z and all fractional coordinates: a₁ = (7.2848, -0.0072, 0.0072); a₂ = (-2.1848, 7.5011, 0.0235); a₃ = (-2.1005, -1.3758, 9.0884). The density is that of r²SCAN+rVV10 in VASP at 600 eV, on a 5×5×4 mesh of k-points, and is tabulated on a grid of 128×144×160 points. No Hubbard U is added. The spins are all under 0.05 μB, as in the relaxation, which need not be the lowest order.

```
       N       E                     dE             d eps       ncg     rms          rms(c)
DAV:   1     0.107570529221E+05    0.10757E+05   -0.18738E+05 58996   0.302E+03
DAV:   2     0.226057135174E+04   -0.84965E+04   -0.79909E+04 58320   0.125E+03
DAV:   3    -0.449277006461E+03   -0.27098E+04   -0.25576E+04 60740   0.684E+02
DAV:   4    -0.103106667038E+04   -0.58179E+03   -0.55123E+03 85024   0.361E+02
DAV:   5    -0.108960783929E+04   -0.58541E+02   -0.54475E+02 88416   0.117E+02
DAV:   6    -0.109553886761E+04   -0.59310E+01   -0.54814E+01 90712   0.303E+01    0.140E+02
DAV:   7    -0.886284795028E+03    0.20925E+03   -0.11510E+02 79952   0.463E+01    0.103E+02
DAV:   8    -0.882586188865E+03    0.36986E+01   -0.75084E+01 90240   0.336E+01    0.764E+01
DAV:   9    -0.882712873141E+03   -0.12668E+00   -0.10126E+01 85216   0.136E+01    0.545E+01
DAV:  10    -0.882854512630E+03   -0.14164E+00   -0.55871E+00 82512   0.114E+01    0.164E+01
DAV:  11    -0.882248692551E+03    0.60582E+00   -0.59227E+00 84456   0.792E+00    0.914E+00
DAV:  12    -0.882058423061E+03    0.19027E+00   -0.10193E+00 86080   0.447E+00    0.573E+00
DAV:  13    -0.882010024219E+03    0.48399E-01   -0.34857E-01 85624   0.224E+00    0.325E+00
DAV:  14    -0.882011721514E+03   -0.16973E-02   -0.10750E-01 86568   0.115E+00    0.204E+00
DAV:  15    -0.882008013373E+03    0.37081E-02   -0.31411E-02 87056   0.924E-01    0.136E+00
DAV:  16    -0.882006623137E+03    0.13902E-02   -0.15627E-02 86960   0.546E-01    0.765E-01
DAV:  17    -0.882006078551E+03    0.54459E-03   -0.51972E-03 84928   0.420E-01    0.637E-01
DAV:  18    -0.882005852304E+03    0.22625E-03   -0.31026E-03 91304   0.213E-01    0.428E-01
DAV:  19    -0.882005232881E+03    0.61942E-03   -0.96506E-04 80688   0.155E-01    0.295E-01
DAV:  20    -0.882004985399E+03    0.24748E-03   -0.99257E-04 81456   0.181E-01    0.188E-01
DAV:  21    -0.882004718208E+03    0.26719E-03   -0.24603E-04 76264   0.600E-02    0.104E-01
DAV:  22    -0.882004564105E+03    0.15410E-03   -0.10845E-04 58144   0.615E-02    0.630E-02
DAV:  23    -0.882004638091E+03   -0.73986E-04   -0.55100E-05 48144   0.503E-02    0.621E-02
DAV:  24    -0.882004489437E+03    0.14865E-03   -0.15775E-05 36440   0.273E-02    0.416E-02
DAV:  25    -0.882004686074E+03   -0.19664E-03   -0.95117E-06 35096   0.269E-02    0.900E-02
DAV:  26    -0.882004713739E+03   -0.27665E-04   -0.39273E-06 35088   0.131E-02    0.110E-01
DAV:  27    -0.882004683861E+03    0.29878E-04   -0.29912E-06 35088   0.120E-02    0.900E-02
DAV:  28    -0.882004598072E+03    0.85789E-04   -0.26003E-06 35088   0.128E-02    0.342E-02
DAV:  29    -0.882004590349E+03    0.77233E-05   -0.23890E-06 35064   0.108E-02
   1 F= -.88200459E+03 E0= -.88197871E+03  d E =-.517649E-01  mag=    -0.0040
```

This is critic2's table, with the atoms in order of atomic number. Volumes are in bohr³, each of 0.14818 Å³. The last column has the valence electrons in each basin, and the columns cp, ncp and mult, which label the sites, aren't used. Nor are Pop and Lap, the sums of the whole density and its Laplacian, which the cusps spoil.

```
* Integrated atomic properties
# Integrable properties 1 to 4
# Id   cp   ncp   Name  Z   mult     Volume            Pop             Lap          electrons
  1    1    1      O    8   --   7.94954689E+01  9.10632598E+00 -4.95269523E-01  7.11381375E+00
  2    2    2      O    8   --   7.87773261E+01  9.18339308E+00  2.25082887E+00  7.17636465E+00
  3    3    3      O    8   --   8.67797366E+01  9.18068597E+00 -7.08544820E-01  7.18740224E+00
  4    4    4      O    8   --   7.17613295E+01  8.99289310E+00 -7.20217804E-01  6.98967809E+00
  5    5    5      O    8   --   8.42116113E+01  9.17953398E+00 -8.19419140E-01  7.18031220E+00
  6    6    6      O    8   --   8.12893730E+01  9.13164202E+00 -4.86977524E-01  7.15393133E+00
  7    7    7      O    8   --   6.92774773E+01  9.00094654E+00 -9.38678494E-02  7.00897389E+00
  8    8    8      O    8   --   7.07326543E+01  8.95736276E+00  7.95314085E-01  6.94961069E+00
  9    9    9      O    8   --   7.96902446E+01  9.12771657E+00  3.92717535E-01  7.14265829E+00
  10   10   10     O    8   --   6.78680398E+01  9.08582308E+00 -1.93763120E-01  7.05702833E+00
  11   11   11     O    8   --   8.05563315E+01  9.14461814E+00  6.29446479E-01  7.14752759E+00
  12   12   12     O    8   --   7.37985029E+01  9.05270787E+00 -9.77563179E-01  7.07314664E+00
  13   13   13     O    8   --   7.93734908E+01  9.13497026E+00 -1.02578006E-01  7.14350778E+00
  14   14   14     O    8   --   7.46300439E+01  8.96159633E+00 -1.53175377E+00  6.96915946E+00
  15   15   15     O    8   --   7.48223704E+01  9.05932817E+00 -6.54139520E-01  7.07670726E+00
  16   16   16     O    8   --   7.19433533E+01  8.98349088E+00  1.91166850E-01  6.99508083E+00
  17   17   17     O    8   --   8.26859612E+01  9.15481689E+00  8.88481259E-01  7.16269010E+00
  18   18   18     O    8   --   7.71355454E+01  9.17880554E+00 -2.68947670E-01  7.18101914E+00
  19   19   19     O    8   --   8.10128342E+01  9.13275985E+00  1.76624844E-02  7.15340312E+00
  20   20   20     O    8   --   8.00487731E+01  9.17265255E+00 -2.80729924E-01  7.14878966E+00
  21   21   21     O    8   --   7.09526876E+01  9.09098066E+00  6.09588283E-01  7.05887760E+00
  22   22   22     O    8   --   7.30081648E+01  9.02899676E+00  4.97841664E-01  7.02139098E+00
  23   23   23     O    8   --   7.66541612E+01  9.10092743E+00 -1.60746132E-01  7.08005677E+00
  24   24   24     O    8   --   7.22732868E+01  9.03076466E+00  1.14417872E+00  7.02816994E+00
  25   25   25     Ga   31  --   5.74364666E+01  2.84033091E+01  8.07167672E-01  1.10932048E+01
  26   26   26     Ga   31  --   5.62920594E+01  2.84707192E+01  5.93198369E-02  1.10876032E+01
  27   27   27     Ga   31  --   5.23073500E+01  2.83819601E+01 -3.46826266E-01  1.10543398E+01
  28   28   28     Ga   31  --   5.49761242E+01  2.84909983E+01  3.78838252E-01  1.10780797E+01
  29   29   29     Ir   77  --   8.83435573E+01  7.35267848E+01 -7.46838236E-01  1.52977914E+01
  30   30   30     Ir   77  --   8.84718877E+01  7.13787845E+01  1.26546668E-01  1.53014817E+01
  31   31   31     Ir   77  --   8.27879159E+01  7.55515297E+01 -2.31076096E-01  1.52627624E+01
  32   32   32     Ir   77  --   9.81400165E+01  7.40812935E+01  1.27300521E+00  1.57010430E+01
  33   33   33     Ir   77  --   8.11370870E+01  7.18976578E+01 -2.39365113E-01  1.51834530E+01
  34   34   34     Ir   77  --   8.30321240E+01  7.13624789E+01  2.66096441E-01  1.52327281E+01
  35   35   35     Pb   82  --   1.32409438E+02  8.59120649E+01 -3.95523012E-01  1.46452134E+01
  36   36   36     Pb   82  --   1.29620459E+02  7.69837847E+01 -1.91460427E+00  1.45835544E+01
  37   37   37     Pb   82  --   1.25296861E+02  7.55738318E+01  4.47846430E-02  1.45322669E+01
  38   38   38     Pb   82  --   1.28713066E+02  7.80573837E+01  5.69430135E-01  1.45977367E+01
  39   39   39     Pb   82  --   1.43769405E+02  7.66860192E+01 -1.82801185E+00  1.47600596E+01
  40   40   40     Pb   82  --   1.11450563E+02  7.59373148E+01  2.25434773E+00  1.43893853E+01
------------------------------------------------------------------------------------------------
  Sum                            3.35296315E+03  1.23886965E+03 -1.02371445E-11  3.94000004E+02
```

critic2 took 9.8 s, reading the grids included, with 16 threads (AMD EPYC).

The basins hold 394.000 of the cell's 394 valence electrons, and fill 496.86 of its 496.86 Å³. An atom's charge is the valence count that the calculation gives it, less the electrons N in its basin. Its radius is that of a sphere of the basin's volume.

The moments are sums of VASP's spin density in soft-edged spheres round the atoms, as large as can be without overlapping. They miss the spin between the spheres, so they can lie below VASP's projected moments.

| Site | Atoms | Fractional position | Valence | N | Charge (e) | Volume (Å³) | Radius (Å) | Moment in a sphere (μB) |
| --- | --- | --- | --- | --- | --- | --- | --- | --- |
| Ga1 | 1 | 0.870 0.374 0.630 | 13 | 11.093 | +1.907 | 8.51 | 1.27 | 0.00 |
| Ga2 | 1 | 0.151 0.611 0.371 | 13 | 11.088 | +1.912 | 8.34 | 1.26 | 0.00 |
| Ga3 | 1 | 0.080 0.125 0.898 | 13 | 11.054 | +1.946 | 7.75 | 1.23 | 0.00 |
| Ga4 | 1 | 0.324 0.860 0.132 | 13 | 11.078 | +1.922 | 8.15 | 1.25 | 0.00 |
| Ir1 | 1 | 0.748 0.244 0.242 | 17 | 15.298 | +1.702 | 13.09 | 1.46 | 0.00 |
| Ir2 | 1 | 0.005 0.489 0.998 | 17 | 15.302 | +1.698 | 13.11 | 1.46 | 0.00 |
| Ir3 | 1 | 0.249 0.241 0.245 | 17 | 15.263 | +1.737 | 12.27 | 1.43 | 0.00 |
| Ir4 | 1 | 0.564 0.085 0.886 | 17 | 15.701 | +1.299 | 14.54 | 1.51 | 0.00 |
| Ir5 | 1 | 0.502 0.999 0.497 | 17 | 15.184 | +1.816 | 12.02 | 1.42 | 0.00 |
| Ir6 | 1 | 0.760 0.753 0.759 | 17 | 15.233 | +1.767 | 12.30 | 1.43 | 0.00 |
| Pb1 | 1 | 0.851 0.859 0.125 | 16 | 14.645 | +1.355 | 19.62 | 1.67 | 0.00 |
| Pb2 | 1 | 0.497 0.484 0.008 | 16 | 14.584 | +1.416 | 19.21 | 1.66 | 0.00 |
| Pb3 | 1 | 0.361 0.357 0.628 | 16 | 14.532 | +1.468 | 18.57 | 1.64 | 0.00 |
| Pb4 | 1 | 0.651 0.623 0.387 | 16 | 14.598 | +1.402 | 19.07 | 1.66 | 0.00 |
| Pb5 | 1 | 0.998 0.001 0.503 | 16 | 14.760 | +1.240 | 21.30 | 1.72 | 0.00 |
| Pb6 | 1 | 0.286 0.782 0.758 | 16 | 14.389 | +1.611 | 16.52 | 1.58 | 0.00 |
| O1 | 1 | 0.900 0.471 0.371 | 6 | 7.114 | -1.114 | 11.78 | 1.41 | 0.00 |
| O2 | 1 | 0.086 0.676 0.182 | 6 | 7.176 | -1.176 | 11.67 | 1.41 | 0.00 |
| O3 | 1 | 0.122 0.523 0.636 | 6 | 7.187 | -1.187 | 12.86 | 1.45 | 0.00 |
| O4 | 1 | 0.857 0.654 0.931 | 6 | 6.990 | -0.990 | 10.63 | 1.36 | 0.00 |
| O5 | 1 | 0.963 0.303 0.813 | 6 | 7.180 | -1.180 | 12.48 | 1.44 | 0.00 |
| O6 | 1 | 0.708 0.524 0.616 | 6 | 7.154 | -1.154 | 12.05 | 1.42 | 0.00 |
| O7 | 1 | 0.522 0.338 0.229 | 6 | 7.009 | -1.009 | 10.27 | 1.35 | 0.00 |
| O8 | 1 | 0.765 0.318 0.039 | 6 | 6.950 | -0.950 | 10.48 | 1.36 | 0.00 |
| O9 | 1 | 0.324 0.469 0.389 | 6 | 7.143 | -1.143 | 11.81 | 1.41 | 0.00 |
| O10 | 1 | 0.173 0.339 0.063 | 6 | 7.057 | -1.057 | 10.06 | 1.34 | 0.00 |
| O11 | 1 | 0.254 0.666 0.974 | 6 | 7.147 | -1.147 | 11.94 | 1.42 | 0.00 |
| O12 | 1 | 0.502 0.615 0.779 | 6 | 7.073 | -1.073 | 10.94 | 1.38 | 0.00 |
| O13 | 1 | 0.354 0.212 0.874 | 6 | 7.144 | -1.144 | 11.76 | 1.41 | 0.00 |
| O14 | 1 | 0.574 0.157 0.688 | 6 | 6.969 | -0.969 | 11.06 | 1.38 | 0.00 |
| O15 | 1 | 0.566 0.019 0.091 | 6 | 7.077 | -1.077 | 11.09 | 1.38 | 0.00 |
| O16 | 1 | 0.318 0.121 0.414 | 6 | 6.995 | -0.995 | 10.66 | 1.37 | 0.00 |
| O17 | 1 | 0.465 0.837 0.313 | 6 | 7.163 | -1.163 | 12.25 | 1.43 | 0.00 |
| O18 | 1 | 0.166 0.017 0.089 | 6 | 7.181 | -1.181 | 11.43 | 1.40 | 0.00 |
| O19 | 1 | 0.029 0.913 0.753 | 6 | 7.153 | -1.153 | 12.00 | 1.42 | 0.00 |
| O20 | 1 | 0.247 0.819 0.512 | 6 | 7.149 | -1.149 | 11.86 | 1.41 | 0.00 |
| O21 | 1 | 0.790 0.974 0.901 | 6 | 7.059 | -1.059 | 10.51 | 1.36 | 0.00 |
| O22 | 1 | 0.665 0.852 0.582 | 6 | 7.021 | -1.021 | 10.82 | 1.37 | 0.00 |
| O23 | 1 | 0.744 0.180 0.462 | 6 | 7.080 | -1.080 | 11.36 | 1.39 | 0.00 |
| O24 | 1 | 0.975 0.150 0.268 | 6 | 7.028 | -1.028 | 10.71 | 1.37 | 0.00 |

For an error bar the charges were found again in r²SCAN with lighter settings: 500 eV, a 4×3×3 mesh, a grid of 100×108×144 points and no rVV10.

```
* Integrated atomic properties
# Integrable properties 1 to 4
# Id   cp   ncp   Name  Z   mult     Volume            Pop             Lap          electrons
  1    1    1      O    8   --   7.91491730E+01  9.12832809E+00 -2.94339803E-01  7.10979970E+00
  2    2    2      O    8   --   7.92563942E+01  9.16210480E+00 -6.77297340E+00  7.18131298E+00
  3    3    3      O    8   --   8.65088304E+01  9.14265876E+00 -1.72897285E+00  7.18450156E+00
  4    4    4      O    8   --   7.18131262E+01  8.98014493E+00  6.19120933E-02  6.98961775E+00
  5    5    5      O    8   --   8.47993463E+01  9.17202752E+00 -4.48075668E-01  7.18589176E+00
  6    6    6      O    8   --   8.11061733E+01  9.13483078E+00 -7.05313554E-01  7.15349528E+00
  7    7    7      O    8   --   6.91094640E+01  8.99158996E+00 -3.65800501E+00  7.00712754E+00
  8    8    8      O    8   --   7.06299857E+01  8.90210820E+00 -4.82537411E-01  6.95103254E+00
  9    9    9      O    8   --   7.94013676E+01  9.11369607E+00 -1.45207058E+00  7.14110590E+00
  10   10   10     O    8   --   6.79265686E+01  9.02846622E+00  3.33045767E-01  7.05875443E+00
  11   11   11     O    8   --   8.05816493E+01  9.14863334E+00 -1.39736494E-01  7.14833126E+00
  12   12   12     O    8   --   7.36941047E+01  9.06080229E+00 -1.30255260E-01  7.07275482E+00
  13   13   13     O    8   --   7.92682511E+01  9.13817311E+00 -1.43586006E+00  7.14248025E+00
  14   14   14     O    8   --   7.51464953E+01  8.99299327E+00  2.97437444E-01  6.97880660E+00
  15   15   15     O    8   --   7.48340348E+01  9.07025529E+00 -2.61042235E+00  7.07908536E+00
  16   16   16     O    8   --   7.20595601E+01  8.99890792E+00 -6.12649525E-01  6.99609878E+00
  17   17   17     O    8   --   8.30410044E+01  9.14213184E+00  5.96509650E-01  7.16693040E+00
  18   18   18     O    8   --   7.68603248E+01  9.17167873E+00  1.75776913E-01  7.17844601E+00
  19   19   19     O    8   --   8.11139159E+01  9.13109898E+00 -1.73756674E-01  7.15400309E+00
  20   20   20     O    8   --   7.99284000E+01  9.11478165E+00 -1.78426981E+00  7.14757579E+00
  21   21   21     O    8   --   7.07065006E+01  9.08232583E+00 -8.54895665E-01  7.05755156E+00
  22   22   22     O    8   --   7.31572746E+01  9.01034763E+00  4.88020701E-02  7.02287857E+00
  23   23   23     O    8   --   7.66773722E+01  9.03047947E+00  1.82024007E-01  7.08165330E+00
  24   24   24     O    8   --   7.20088832E+01  8.98850392E+00  9.02634699E-01  7.02573943E+00
  25   25   25     Ga   31  --   5.76622981E+01  2.83999131E+01  8.07709767E-01  1.10977704E+01
  26   26   26     Ga   31  --   5.64699646E+01  2.92014572E+01  2.72982268E+00  1.10924093E+01
  27   27   27     Ga   31  --   5.21406586E+01  2.77927772E+01  4.38100452E-02  1.10541639E+01
  28   28   28     Ga   31  --   5.50714409E+01  2.81293518E+01 -1.49324759E-01  1.10815919E+01
  29   29   29     Ir   77  --   8.86606336E+01  7.14105339E+01  1.22281299E+00  1.52994506E+01
  30   30   30     Ir   77  --   8.79823551E+01  7.09443023E+01 -6.46901853E-01  1.52978844E+01
  31   31   31     Ir   77  --   8.31654625E+01  8.10970216E+01  2.37974126E+00  1.52648529E+01
  32   32   32     Ir   77  --   9.81820931E+01  7.10982865E+01  2.00933359E+00  1.56972794E+01
  33   33   33     Ir   77  --   8.08963452E+01  7.28826642E+01  1.35041895E-01  1.51812225E+01
  34   34   34     Ir   77  --   8.31370409E+01  7.40813297E+01 -4.56268001E-01  1.52297880E+01
  35   35   35     Pb   82  --   1.32478763E+02  9.01231592E+01  8.10276665E+00  1.46437461E+01
  36   36   36     Pb   82  --   1.29515009E+02  7.62086365E+01  6.40003617E-01  1.45800417E+01
  37   37   37     Pb   82  --   1.25251223E+02  7.41363280E+01 -2.81956733E-02  1.45299166E+01
  38   38   38     Pb   82  --   1.28680436E+02  7.99276042E+01 -7.82427004E-01  1.45959147E+01
  39   39   39     Pb   82  --   1.43629128E+02  7.70980691E+01  2.91891862E+00  1.47533876E+01
  40   40   40     Pb   82  --   1.11262097E+02  7.39586069E+01  1.75914765E+00  1.43856103E+01
------------------------------------------------------------------------------------------------
  Sum                            3.35296315E+03  1.24432711E+03  2.38575826E-11  3.94000005E+02
```

critic2 took 5.0 s, reading the grids included, with 16 threads (AMD EPYC).

The error bar is the size of the change in each element's mean. It covers the settings, but neither the functional nor the choice of how to divide space.

| Element | First run (e) | Lighter settings (e) | ± |
| --- | --- | --- | --- |
| Ga | +1.922 | +1.919 | 0.003 |
| Ir | +1.670 | +1.672 | 0.001 |
| Pb | +1.415 | +1.419 | 0.003 |
| O | -1.092 | -1.092 | 0.001 |

Hirshfeld's rule divides space otherwise. It shares the density at each point among the atoms in proportion to their free, neutral densities, and usually gives smaller charges. Here it was applied to the smooth valence density of the first run.

```
* Integrated atomic properties
# Integrable properties 1 to 4
# Id   cp   ncp   Name  Z   mult     Volume            Pop             Lap          electrons
  1    1    1      O    8   --   5.22298718E+01  8.29936860E+00 -2.11289905E+00  6.29943425E+00
  2    2    2      O    8   --   5.06007193E+01  8.30898081E+00 -2.26549050E+00  6.29506055E+00
  3    3    3      O    8   --   5.50357376E+01  8.34787713E+00 -2.18421247E+00  6.34731623E+00
  4    4    4      O    8   --   4.91858450E+01  8.23430025E+00 -2.10927030E+00  6.22277685E+00
  5    5    5      O    8   --   5.34848567E+01  8.31898337E+00 -2.15665848E+00  6.31308654E+00
  6    6    6      O    8   --   5.15684852E+01  8.27172662E+00 -2.26170895E+00  6.28684627E+00
  7    7    7      O    8   --   4.77084150E+01  8.22335803E+00 -2.17522578E+00  6.22315869E+00
  8    8    8      O    8   --   4.89773350E+01  8.20635390E+00 -2.12592989E+00  6.19259464E+00
  9    9    9      O    8   --   5.08761207E+01  8.26643294E+00 -2.27837578E+00  6.27391156E+00
  10   10   10     O    8   --   4.60839566E+01  8.26020127E+00 -2.22025004E+00  6.22298601E+00
  11   11   11     O    8   --   5.14908460E+01  8.28925083E+00 -2.27259225E+00  6.28506250E+00
  12   12   12     O    8   --   4.94637318E+01  8.26394651E+00 -2.24389454E+00  6.27598326E+00
  13   13   13     O    8   --   5.16744813E+01  8.29032667E+00 -2.28127773E+00  6.29209958E+00
  14   14   14     O    8   --   5.14913654E+01  8.22982460E+00 -2.07062238E+00  6.23103100E+00
  15   15   15     O    8   --   5.02062987E+01  8.23993684E+00 -2.21653294E+00  6.25113116E+00
  16   16   16     O    8   --   4.90971246E+01  8.22407553E+00 -2.11134635E+00  6.22758605E+00
  17   17   17     O    8   --   5.31160953E+01  8.32016234E+00 -2.16549520E+00  6.32103082E+00
  18   18   18     O    8   --   4.96311569E+01  8.28156811E+00 -2.32953811E+00  6.27677392E+00
  19   19   19     O    8   --   5.20893737E+01  8.28462777E+00 -2.28197365E+00  6.29867666E+00
  20   20   20     O    8   --   5.12483420E+01  8.32028182E+00 -2.24686272E+00  6.28915419E+00
  21   21   21     O    8   --   4.80850486E+01  8.26909965E+00 -2.25235910E+00  6.23027961E+00
  22   22   22     O    8   --   4.94861873E+01  8.25226469E+00 -2.16779027E+00  6.23716103E+00
  23   23   23     O    8   --   5.06268973E+01  8.27308864E+00 -2.21026400E+00  6.24633637E+00
  24   24   24     O    8   --   4.91175013E+01  8.24991213E+00 -2.18000738E+00  6.23975828E+00
  25   25   25     Ga   31  --   1.10961538E+02  2.98654750E+01  3.59222965E+00  1.25639334E+01
  26   26   26     Ga   31  --   1.09005051E+02  2.99406085E+01  3.54061067E+00  1.25669706E+01
  27   27   27     Ga   31  --   1.01562913E+02  2.98882161E+01  3.87131950E+00  1.25677983E+01
  28   28   28     Ga   31  --   1.05710834E+02  2.99802128E+01  3.62235622E+00  1.25761222E+01
  29   29   29     Ir   77  --   1.23603262E+02  7.48789181E+01  3.46781572E+00  1.66653422E+01
  30   30   30     Ir   77  --   1.23501673E+02  7.27380251E+01  3.46373674E+00  1.66774029E+01
  31   31   31     Ir   77  --   1.18519831E+02  7.69517219E+01  3.48115884E+00  1.66809858E+01
  32   32   32     Ir   77  --   1.26298120E+02  7.51455656E+01  2.78199888E+00  1.67746897E+01
  33   33   33     Ir   77  --   1.19038921E+02  7.33533961E+01  3.60113613E+00  1.66574394E+01
  34   34   34     Ir   77  --   1.19523671E+02  7.27861257E+01  3.50116785E+00  1.66745950E+01
  35   35   35     Pb   82  --   1.64064448E+02  8.68286279E+01  2.91709637E+00  1.55683591E+01
  36   36   36     Pb   82  --   1.63347681E+02  7.79184900E+01  3.02297428E+00  1.55244272E+01
  37   37   37     Pb   82  --   1.62795889E+02  7.65622496E+01  3.17266795E+00  1.55277292E+01
  38   38   38     Pb   82  --   1.64223255E+02  7.90118082E+01  3.02564617E+00  1.55592961E+01
  39   39   39     Pb   82  --   1.74522792E+02  7.74446670E+01  2.44950089E+00  1.55222550E+01
  40   40   40     Pb   82  --   1.53707475E+02  7.70495972E+01  3.40916200E+00  1.55134215E+01
------------------------------------------------------------------------------------------------
  Sum                            3.35296315E+03  1.23886965E+03 -8.90939322E-10  3.94000004E+02
```

critic2 took 18.2 s, reading the grids included, with 16 threads (AMD EPYC).

| Element | Valence | Mean N | Hirshfeld charge (e) | Bader charge (e) |
| --- | --- | --- | --- | --- |
| Ga | 13 | 12.569 | +0.431 | +1.922 |
| Ir | 17 | 16.688 | +0.312 | +1.670 |
| Pb | 16 | 15.536 | +0.464 | +1.415 |
| O | 6 | 6.266 | -0.266 | -1.092 |

The nominal charges are oxidation states that were assumed with the composition, and not calculated, so they need not be this structure's. Against them the mean Bader charges are Ga +1.92 for +3 (64%), Ir +1.67 for +4 (42%), Pb +1.42 for +2 (71%) and O -1.09 for -2 (55%).

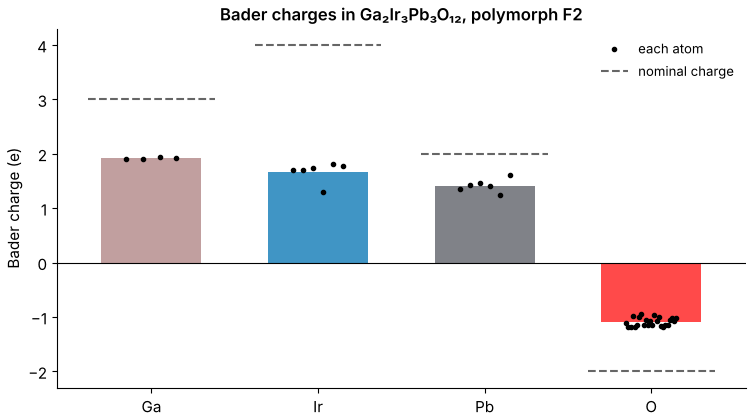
Ordering F2-2 (P1). The Bader charge of each atom (dots) and each element's mean (bars), with the assumed nominal charges (dashed).

Neighbours are pairs with no third atom in the sphere that they span, and within 1.2 times either atom's nearest distance, with each distance scaled by the two covalent radii. A contact with under a fifth of the density of the densest one between the same elements is left out, as is one whose line dips twice. Along each pair's straight line the density of all electrons was interpolated, and its least value found. That lies close to the bond critical point of an unbent bond. It is low where closed shells touch, and higher where electrons are shared. Its place divides the distance into two radii.

| Pair | Distance (Å) | In the cell | Least density (e/Å³) | First radius (Å) | Second radius (Å) |
| --- | --- | --- | --- | --- | --- |
| Ir5–O16 | 1.921 | 1 | 1.018 | 1.00 | 0.92 |
| Ir6–O4 | 1.923 | 1 | 1.013 | 1.00 | 0.92 |
| Ir6–O12 | 1.943 | 1 | 0.988 | 1.01 | 0.93 |
| Ir3–O16 | 1.950 | 1 | 0.936 | 1.01 | 0.94 |
| Ir2–O4 | 1.955 | 1 | 0.924 | 1.02 | 0.94 |
| Ir1–O1 | 1.959 | 1 | 0.957 | 1.02 | 0.94 |
| Ir1–O7 | 1.960 | 1 | 0.920 | 1.02 | 0.94 |
| Ir6–O22 | 1.960 | 1 | 0.913 | 1.02 | 0.94 |
| Ir2–O10 | 1.961 | 1 | 0.930 | 1.02 | 0.94 |
| Ir3–O10 | 1.962 | 1 | 0.929 | 1.02 | 0.94 |
| Ir5–O22 | 1.963 | 1 | 0.911 | 1.02 | 0.94 |
| Ir3–O7 | 1.964 | 1 | 0.909 | 1.02 | 0.94 |
| Ir1–O24 | 1.972 | 1 | 0.899 | 1.03 | 0.95 |
| Ir5–O14 | 1.980 | 1 | 0.914 | 1.03 | 0.95 |
| Ir3–O24 | 1.987 | 1 | 0.864 | 1.03 | 0.95 |
| Ir5–O17 | 1.991 | 1 | 0.881 | 1.04 | 0.96 |
| Ir4–O14 | 2.002 | 1 | 0.851 | 1.04 | 0.96 |
| Ir2–O8 | 2.016 | 1 | 0.807 | 1.05 | 0.97 |
| Ir2–O11 | 2.018 | 1 | 0.821 | 1.05 | 0.97 |
| Ir6–O19 | 2.021 | 1 | 0.821 | 1.05 | 0.97 |
| Ir3–O9 | 2.022 | 1 | 0.798 | 1.05 | 0.97 |
| Ir5–O20 | 2.025 | 1 | 0.809 | 1.05 | 0.97 |
| Ir6–O21 | 2.032 | 1 | 0.799 | 1.06 | 0.98 |
| Ir4–O13 | 2.036 | 1 | 0.774 | 1.06 | 0.98 |
| Ir4–O15 | 2.041 | 1 | 0.780 | 1.06 | 0.98 |
| Ir5–O23 | 2.043 | 1 | 0.770 | 1.06 | 0.98 |
| Ir2–O2 | 2.047 | 1 | 0.764 | 1.06 | 0.98 |
| Ir4–O21 | 2.050 | 1 | 0.749 | 1.07 | 0.98 |
| Ir6–O6 | 2.050 | 1 | 0.752 | 1.07 | 0.98 |
| Ir3–O18 | 2.053 | 1 | 0.753 | 1.07 | 0.99 |
| Ir1–O8 | 2.059 | 1 | 0.749 | 1.07 | 0.99 |
| Ir1–O15 | 2.083 | 1 | 0.704 | 1.08 | 1.00 |
| Ir2–O5 | 2.092 | 1 | 0.686 | 1.09 | 1.00 |
| Ir1–O23 | 2.172 | 1 | 0.559 | 1.11 | 1.06 |
| Ir4–O8 | 2.178 | 1 | 0.582 | 1.13 | 1.05 |
| Ga4–O17 | 1.840 | 1 | 0.839 | 0.88 | 0.96 |
| Ga2–O1 | 1.850 | 1 | 0.822 | 0.89 | 0.96 |
| Ga1–O3 | 1.867 | 1 | 0.786 | 0.90 | 0.97 |
| Ga1–O6 | 1.875 | 1 | 0.774 | 0.90 | 0.98 |
| Ga2–O20 | 1.879 | 1 | 0.773 | 0.90 | 0.98 |
| Ga2–O2 | 1.881 | 1 | 0.768 | 0.90 | 0.98 |
| Ga2–O9 | 1.882 | 1 | 0.763 | 0.90 | 0.98 |
| Ga1–O5 | 1.890 | 1 | 0.745 | 0.91 | 0.98 |
| Ga4–O18 | 1.911 | 1 | 0.712 | 0.92 | 0.99 |
| Ga4–O11 | 1.912 | 1 | 0.722 | 0.92 | 0.99 |
| Ga3–O19 | 1.954 | 1 | 0.654 | 0.94 | 1.02 |
| Ga3–O5 | 1.957 | 1 | 0.636 | 0.94 | 1.02 |
| Ga1–O23 | 1.965 | 1 | 0.640 | 0.94 | 1.02 |
| Ga4–O15 | 1.985 | 1 | 0.602 | 0.95 | 1.03 |
| Ga3–O13 | 1.988 | 1 | 0.590 | 0.95 | 1.03 |
| Ga3–O10 | 2.042 | 1 | 0.533 | 0.98 | 1.06 |
| Ga4–O2 | 2.094 | 1 | 0.473 | 1.01 | 1.09 |
| Ga3–O18 | 2.095 | 1 | 0.464 | 1.01 | 1.09 |
| Ga3–O21 | 2.116 | 1 | 0.448 | 1.02 | 1.10 |
| Ir4–Pb6 | 2.634 | 1 | 0.508 | 1.26 | 1.37 |
| Pb6–O3 | 2.127 | 1 | 0.682 | 1.13 | 1.00 |
| Pb3–O12 | 2.211 | 1 | 0.572 | 1.17 | 1.04 |
| Pb2–O13 | 2.224 | 1 | 0.564 | 1.18 | 1.05 |
| Pb6–O12 | 2.292 | 1 | 0.467 | 1.21 | 1.08 |
| Pb6–O11 | 2.320 | 1 | 0.442 | 1.23 | 1.09 |
| Pb6–O20 | 2.325 | 1 | 0.437 | 1.23 | 1.09 |
| Pb4–O6 | 2.334 | 1 | 0.435 | 1.24 | 1.10 |
| Pb4–O9 | 2.358 | 1 | 0.414 | 1.25 | 1.11 |
| Pb1–O4 | 2.361 | 1 | 0.414 | 1.25 | 1.11 |
| Pb1–O21 | 2.363 | 1 | 0.414 | 1.25 | 1.11 |
| Pb1–O24 | 2.369 | 1 | 0.408 | 1.26 | 1.11 |
| Pb6–O19 | 2.372 | 1 | 0.398 | 1.26 | 1.11 |
| Pb1–O18 | 2.389 | 1 | 0.389 | 1.27 | 1.12 |
| Pb4–O7 | 2.403 | 1 | 0.382 | 1.27 | 1.13 |
| Pb4–O22 | 2.432 | 1 | 0.356 | 1.29 | 1.14 |
| Pb2–O7 | 2.451 | 1 | 0.343 | 1.30 | 1.15 |
| Pb3–O3 | 2.452 | 1 | 0.334 | 1.30 | 1.15 |
| Pb4–O1 | 2.452 | 1 | 0.337 | 1.30 | 1.15 |
| Pb2–O12 | 2.463 | 1 | 0.334 | 1.31 | 1.16 |
| Pb3–O9 | 2.466 | 1 | 0.328 | 1.31 | 1.16 |
| Pb4–O17 | 2.480 | 1 | 0.311 | 1.31 | 1.17 |
| Pb5–O19 | 2.489 | 1 | 0.318 | 1.32 | 1.17 |
| Pb2–O10 | 2.499 | 1 | 0.303 | 1.32 | 1.17 |
| Pb3–O14 | 2.504 | 1 | 0.306 | 1.33 | 1.18 |
| Pb1–O2 | 2.518 | 1 | 0.290 | 1.33 | 1.18 |
| Pb3–O6 | 2.535 | 1 | 0.284 | 1.34 | 1.19 |
| Pb3–O16 | 2.538 | 1 | 0.290 | 1.37 | 1.17 |
| Pb2–O11 | 2.549 | 1 | 0.276 | 1.35 | 1.20 |
| Pb5–O24 | 2.574 | 1 | 0.266 | 1.36 | 1.21 |
| Pb5–O20 | 2.594 | 1 | 0.254 | 1.37 | 1.22 |
| Pb5–O23 | 2.595 | 1 | 0.257 | 1.38 | 1.22 |
| Pb5–O16 | 2.606 | 1 | 0.247 | 1.38 | 1.22 |
| Pb2–O8 | 2.607 | 1 | 0.248 | 1.38 | 1.23 |
| Pb5–O22 | 2.675 | 1 | 0.218 | 1.42 | 1.26 |
| Pb1–O15 | 2.682 | 1 | 0.213 | 1.42 | 1.26 |
| Pb3–Pb5 | 3.187 | 1 | 0.188 | 1.63 | 1.56 |
| Pb4–Pb5 | 3.222 | 1 | 0.171 | 1.61 | 1.61 |
| Pb1–Pb2 | 3.239 | 1 | 0.165 | 1.59 | 1.65 |
| Pb1–Pb5 | 3.474 | 1 | 0.102 | 1.74 | 1.74 |
| Pb1–Pb4 | 3.519 | 1 | 0.114 | 1.76 | 1.76 |

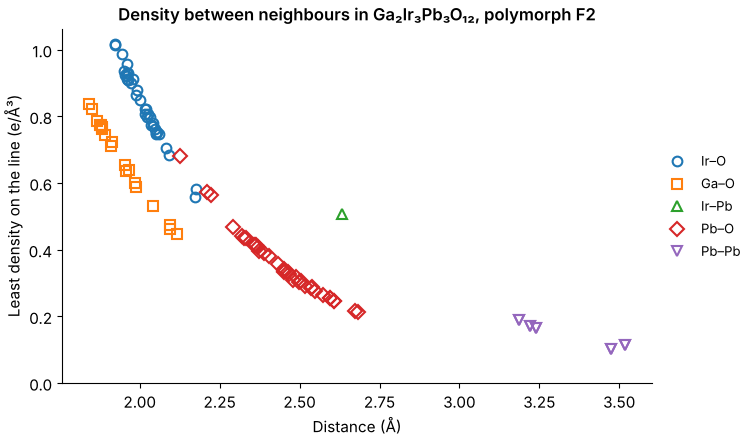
Ordering F2-2 (P1). The least electron density on the straight line between each pair of neighbours, against their distance.

This is the density in e/Å³ along the densest contact of each pair of elements, against the share of the way from the first atom to the second.

| Share | Ir–O, 1.92 Å | Ga–O, 1.84 Å | Ir–Pb, 2.63 Å | Pb–O, 2.13 Å | Pb–Pb, 3.19 Å |
| --- | --- | --- | --- | --- | --- |
| 0.15 | 103 | 53.3 | 25.5 | 57.8 | 15.9 |
| 0.20 | 28.7 | 25.6 | 9.08 | 22.1 | 5.79 |
| 0.25 | 12.6 | 10.7 | 3.92 | 11.6 | 2.17 |
| 0.30 | 6.6 | 4.51 | 1.79 | 5.77 | 0.959 |
| 0.35 | 3.55 | 2.1 | 0.956 | 2.87 | 0.508 |
| 0.40 | 2.01 | 1.19 | 0.64 | 1.52 | 0.311 |
| 0.45 | 1.3 | 0.88 | 0.526 | 0.937 | 0.221 |
| 0.50 | 1.04 | 0.849 | 0.512 | 0.715 | 0.189 |
| 0.55 | 1.05 | 0.983 | 0.581 | 0.692 | 0.202 |
| 0.60 | 1.25 | 1.28 | 0.756 | 0.818 | 0.274 |
| 0.65 | 1.67 | 1.78 | 1.18 | 1.12 | 0.456 |
| 0.70 | 2.34 | 2.52 | 2.25 | 1.68 | 0.902 |
| 0.75 | 3.37 | 3.61 | 5.04 | 2.58 | 2.13 |
| 0.80 | 4.78 | 5.04 | 11.9 | 3.94 | 5.8 |
| 0.85 | 6.55 | 6.87 | 27.2 | 5.7 | 15.9 |

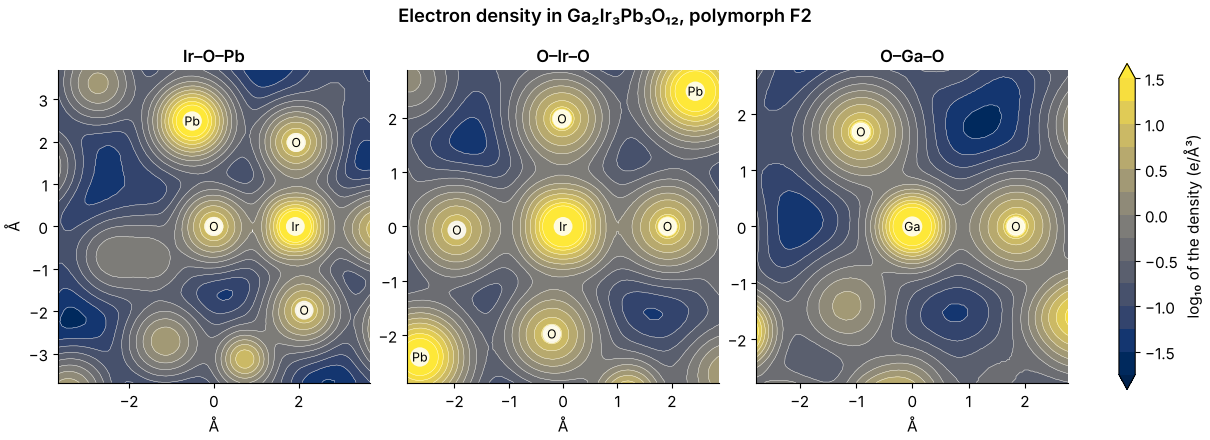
Ordering F2-2 (P1). The density of all electrons in planes through Ir–O–Pb, O–Ir–O and O–Ga–O, with contours a quarter of a decade apart. Atoms within 0.35 Å of a plane are labelled.

The electron localisation function, ELF, is near 1 where electrons pair, 0.5 in a uniform gas, and near 0 between closed shells. It was found from the smooth valence orbitals, as the mean of the two spins', on a grid of 48×48×56 points, so it is only qualitative near a nucleus, and means nothing inside the cores. These are its values along the same lines.

| Share | Ir–O | Ga–O | Ir–Pb | Pb–O | Pb–Pb |
| --- | --- | --- | --- | --- | --- |
| 0.25 | 0.73 | 0.04 | 0.44 | 0.18 | 0.35 |
| 0.30 | 0.61 | 0.10 | 0.25 | 0.15 | 0.50 |
| 0.35 | 0.42 | 0.16 | 0.17 | 0.21 | 0.51 |
| 0.40 | 0.26 | 0.18 | 0.20 | 0.29 | 0.45 |
| 0.45 | 0.17 | 0.20 | 0.31 | 0.32 | 0.38 |
| 0.50 | 0.19 | 0.32 | 0.43 | 0.30 | 0.29 |
| 0.55 | 0.35 | 0.55 | 0.49 | 0.35 | 0.26 |
| 0.60 | 0.59 | 0.74 | 0.53 | 0.52 | 0.30 |
| 0.65 | 0.77 | 0.82 | 0.50 | 0.71 | 0.40 |
| 0.70 | 0.82 | 0.83 | 0.35 | 0.80 | 0.43 |
| 0.75 | 0.80 | 0.79 | 0.20 | 0.80 | 0.30 |

| Pair | Mean ELF where the density is least |
| --- | --- |
| Ir–O | 0.23 |
| Ga–O | 0.23 |
| Ir–Pb | 0.39 |
| Pb–O | 0.17 |
| Pb–Pb | 0.20 |

Its maxima above 0.6 that lie over 0.45 Å from every nucleus mark bonding pairs, lone pairs, or the closed outer shell of an anion or a cation. One this close to a heavy atom can lie inside its core. In a void with almost no density the function is unreliable. Those over 0.5 Å beyond the nearest atom's covalent radius aren't listed. This is the highest beside each site.

| Nearest site | ELF | Fractional position | Distance (Å) | Next nearest | Its distance (Å) |
| --- | --- | --- | --- | --- | --- |
| O14 | 0.89 | 0.646 0.229 0.696 | 0.64 | Ga1 | 1.96 |
| O1 | 0.89 | 0.896 0.458 0.429 | 0.56 | Ga1 | 2.09 |
| O5 | 0.88 | 0.896 0.250 0.821 | 0.57 | Ga3 | 1.92 |
| O3 | 0.88 | 0.125 0.542 0.571 | 0.64 | Ga2 | 2.04 |
| O16 | 0.88 | 0.250 0.083 0.429 | 0.55 | Pb5 | 2.06 |
| O8 | 0.88 | 0.708 0.354 0.036 | 0.56 | Pb2 | 2.05 |
| O17 | 0.88 | 0.396 0.771 0.321 | 0.63 | Ga4 | 1.98 |
| O23 | 0.87 | 0.792 0.125 0.464 | 0.62 | Pb5 | 1.99 |
| O24 | 0.87 | 0.979 0.125 0.321 | 0.55 | Pb5 | 2.02 |
| O21 | 0.87 | 0.875 0.021 0.911 | 0.60 | Ga3 | 1.52 |
| O2 | 0.87 | 0.021 0.708 0.179 | 0.59 | Pb1 | 1.95 |
| O4 | 0.87 | 0.875 0.708 0.982 | 0.58 | Pb1 | 1.80 |
| O6 | 0.87 | 0.625 0.479 0.607 | 0.59 | Pb3 | 1.95 |
| O20 | 0.87 | 0.188 0.854 0.500 | 0.57 | Pb5 | 2.03 |
| O10 | 0.87 | 0.146 0.271 0.018 | 0.61 | Ga3 | 1.44 |
| O11 | 0.87 | 0.312 0.625 0.964 | 0.62 | Pb2 | 1.96 |
| O18 | 0.87 | 0.083 0.979 0.089 | 0.59 | Pb1 | 1.81 |
| O15 | 0.87 | 0.604 0.958 0.089 | 0.62 | Ga4 | 2.11 |
| O9 | 0.87 | 0.333 0.438 0.446 | 0.61 | Pb3 | 1.86 |
| O13 | 0.86 | 0.354 0.250 0.821 | 0.60 | Pb3 | 2.06 |
| O7 | 0.86 | 0.521 0.375 0.179 | 0.58 | Pb2 | 1.88 |
| O22 | 0.86 | 0.646 0.792 0.536 | 0.58 | Pb4 | 1.87 |
| O12 | 0.86 | 0.438 0.646 0.768 | 0.58 | Pb6 | 1.73 |
| O19 | 0.86 | 0.021 0.938 0.696 | 0.58 | Pb5 | 1.91 |

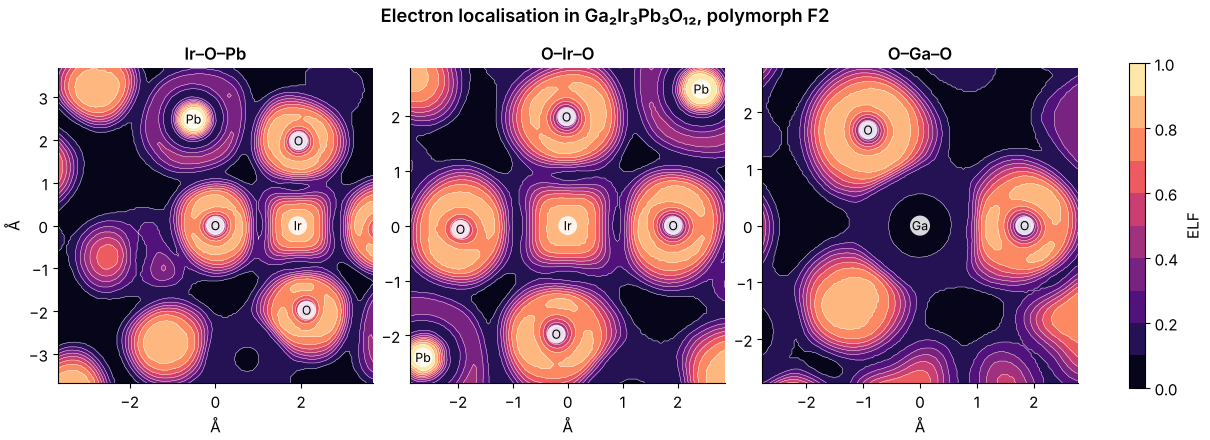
Ordering F2-2 (P1). The electron localisation function of the valence electrons in planes through Ir–O–Pb, O–Ir–O and O–Ga–O. Atoms within 0.35 Å of a plane are labelled, and values inside their cores mean nothing. Any specks or ragged edges where the density is low are numerical noise.

VASP averages an electron's electrostatic energy in the smooth density over a small sphere round each nucleus. Between atoms of one element, a lower energy tends to bind the core electrons more tightly. It isn't a core level, which also feels exchange and correlation, and the true shape of the atom's own shells inside its sphere. So calculated core levels can split by more or less. These are VASP's values in eV, with the atoms in order of atomic number.

```
 average (electrostatic) potential at core
       1-117.8507       2-118.1337       3-117.5108       4-118.8134       5-117.7740
       6-118.4622       7-118.9882       8-119.0001       9-118.7299      10-118.9535
      11-118.3724      12-118.4032      13-118.2961      14-118.4728      15-118.4911
      16-118.8758      17-117.7389      18-118.6358      19-118.3054      20-118.4034
      21-118.7678      22-118.7064      23-118.7261      24-118.8064      25-114.4806
      26-114.4482      27-114.6014      28-114.4330      29 -96.9376      30 -96.7760
      31 -96.9742      32 -96.4472      33 -97.1688      34 -97.0750      35 -54.9362
      36 -55.0173      37 -54.8744      38 -54.8983      39 -55.4550      40 -54.7357
```

| Site | Energy at the core (eV) | Below the element's mean (eV) | Madelung potential of the Bader charges (V) | Of the nominal charges (V) |
| --- | --- | --- | --- | --- |
| Ga1 | -114.481 | -0.01 | -22.57 | -38.09 |
| Ga2 | -114.448 | -0.04 | -21.88 | -36.86 |
| Ga3 | -114.601 | +0.11 | -22.82 | -35.98 |
| Ga4 | -114.433 | -0.06 | -21.52 | -34.25 |
| Ir1 | -96.938 | +0.04 | -20.34 | -41.90 |
| Ir2 | -96.776 | -0.12 | -20.94 | -43.33 |
| Ir3 | -96.974 | +0.08 | -21.12 | -43.80 |
| Ir4 | -96.447 | -0.45 | -15.26 | -37.46 |
| Ir5 | -97.169 | +0.27 | -21.44 | -44.29 |
| Ir6 | -97.075 | +0.18 | -21.71 | -45.52 |
| Pb1 | -54.936 | -0.05 | -11.75 | -18.26 |
| Pb2 | -55.017 | +0.03 | -13.25 | -20.66 |
| Pb3 | -54.874 | -0.11 | -14.76 | -24.22 |
| Pb4 | -54.898 | -0.09 | -12.80 | -21.19 |
| Pb5 | -55.455 | +0.47 | -9.80 | -17.85 |
| Pb6 | -54.736 | -0.25 | -15.51 | -21.55 |
| O1 | -117.851 | -0.62 | +12.94 | +22.59 |
| O2 | -118.134 | -0.33 | +14.53 | +24.94 |
| O3 | -117.511 | -0.96 | +12.31 | +16.21 |
| O4 | -118.813 | +0.35 | +10.86 | +23.87 |
| O5 | -117.774 | -0.69 | +12.97 | +22.74 |
| O6 | -118.462 | -0.01 | +12.38 | +19.84 |
| O7 | -118.988 | +0.52 | +11.41 | +24.85 |
| O8 | -119.000 | +0.53 | +9.65 | +26.56 |
| O9 | -118.730 | +0.26 | +12.97 | +21.42 |
| O10 | -118.954 | +0.49 | +11.93 | +25.58 |
| O11 | -118.372 | -0.10 | +13.43 | +22.84 |
| O12 | -118.403 | -0.06 | +11.33 | +19.04 |
| O13 | -118.296 | -0.17 | +12.51 | +23.16 |
| O14 | -118.473 | +0.01 | +10.24 | +24.12 |
| O15 | -118.491 | +0.02 | +12.60 | +27.82 |
| O16 | -118.876 | +0.41 | +11.64 | +24.47 |
| O17 | -117.739 | -0.73 | +14.20 | +24.20 |
| O18 | -118.636 | +0.17 | +13.94 | +24.65 |
| O19 | -118.305 | -0.16 | +13.45 | +22.68 |
| O20 | -118.403 | -0.06 | +13.84 | +22.20 |
| O21 | -118.768 | +0.30 | +11.48 | +25.75 |
| O22 | -118.706 | +0.24 | +11.42 | +23.46 |
| O23 | -118.726 | +0.26 | +12.39 | +23.93 |
| O24 | -118.806 | +0.34 | +11.83 | +25.73 |

The Madelung potentials are Ewald sums over point charges at the other nuclei. A higher one binds electrons more tightly, but it leaves out the atom's own charge and the shapes of its neighbours, so it need not follow small shifts. Their energy, E = ½ Σ qV, is -10.14 eV per atom with the Bader charges and -35.42 with the nominal ones.

### Means over the orderings

The weights are scaled to add to one: 0.993 and 0.007. The spread is the weighted standard deviation.

| Element | Bader charge (e) | Spread between orderings (e) | Volume (Å³) |
| --- | --- | --- | --- |
| Ga | +1.923 | 0.000 | 8.20 |
| Ir | +1.686 | 0.001 | 12.77 |
| Pb | +1.392 | 0.002 | 19.21 |
| O | -1.090 | 0.000 | 11.30 |

| Pair | Distance (Å) | Least density (e/Å³) | Orderings that have it |
| --- | --- | --- | --- |
| Ir–O | 2.003 | 0.843 | F2-1 (P1) and F2-2 (P1) |
| Ga–O | 1.962 | 0.644 | F2-1 (P1) and F2-2 (P1) |
| Ir–Pb | 2.707 | 0.432 | F2-1 (P1) and F2-2 (P1) |
| Pb–O | 2.452 | 0.353 | F2-1 (P1) and F2-2 (P1) |
| Pb–Pb | 3.241 | 0.177 | F2-1 (P1) and F2-2 (P1) |

## Thermal expansion and heat capacity of polymorph F2

The phonons here are calculated in the learned interatomic potential that was used for the structure search.

A harmonic crystal doesn't expand. A real one does because its frequencies change with strain, so that straining it can lower the phonons' free energy at the cost of some elastic energy. Two routes are taken. The first expands to first order about the static structure, which gives every direction. The second finds the least of the free energy over several volumes, which also gives the bulk modulus against temperature, but it keeps the static shape of the cell at each volume. Neither includes the change of frequency that the phonons' own amplitudes bring.

Polymorph F2's values are those of ordering F2-1 (P1, 40 atoms) alone. It stands for 99% of the weight at 300 K, which is its own and that of any other orderings that weren't calculated and are assigned to it. It is periodic, so disorder among the sites isn't included.

### Polymorph F2

The ordering (P1, 40 atoms) was taken from DFT and relaxed again in the learned potential, since phonons need a structure at rest in the forces that are used. Its volume went from 12.399 to 12.257 Å³ per atom, a change of −1.1%, and the furthest that an atom moved within the cell was 0.061 Å. The conventional cell is then a = 7.205, b = 7.803 and c = 9.444 Å, with α = 94.0°, β = 102.1° and γ = 107.4°.

The force constants come from moving each of the 40 atoms of the primitive cell by ±0.02 Å along three axes, in a supercell of 3360 atoms whose shortest repeat is 37.0 Å. On a mesh of 8×8×6 wave vectors, which avoids Γ, the frequencies reach 22.39 THz and average 10.28 THz. The lowest is 0.31 THz, so none is imaginary.

The mesh's modes are spread as follows, per atom of the crystal. Each mode is divided among the elements by their shares of its kinetic energy.

| Frequency (THz) | All | O | Ga | Ir | Pb |
| --- | --- | --- | --- | --- | --- |
| 0.00 to 0.75 | 0.0029 | 0.0003 | 0.0003 | 0.0010 | 0.0012 |
| 0.75 to 1.49 | 0.0493 | 0.0032 | 0.0023 | 0.0086 | 0.0352 |
| 1.49 to 2.24 | 0.1793 | 0.0083 | 0.0072 | 0.0192 | 0.1446 |
| 2.24 to 2.99 | 0.1637 | 0.0110 | 0.0099 | 0.0302 | 0.1125 |
| 2.99 to 3.73 | 0.1564 | 0.0156 | 0.0141 | 0.0471 | 0.0797 |
| 3.73 to 4.48 | 0.1452 | 0.0213 | 0.0233 | 0.0655 | 0.0351 |
| 4.48 to 5.23 | 0.1460 | 0.0228 | 0.0280 | 0.0784 | 0.0168 |
| 5.23 to 5.97 | 0.1268 | 0.0251 | 0.0327 | 0.0589 | 0.0101 |
| 5.97 to 6.72 | 0.1337 | 0.0387 | 0.0464 | 0.0431 | 0.0056 |
| 6.72 to 7.47 | 0.1177 | 0.0343 | 0.0596 | 0.0208 | 0.0030 |
| 7.47 to 8.21 | 0.0845 | 0.0453 | 0.0274 | 0.0106 | 0.0011 |
| 8.21 to 8.96 | 0.0723 | 0.0608 | 0.0073 | 0.0033 | 0.0010 |
| 8.96 to 9.70 | 0.0803 | 0.0700 | 0.0046 | 0.0052 | 0.0006 |
| 9.70 to 10.45 | 0.1072 | 0.0935 | 0.0073 | 0.0057 | 0.0007 |
| 10.45 to 11.20 | 0.1148 | 0.1036 | 0.0042 | 0.0066 | 0.0005 |
| 11.20 to 11.94 | 0.1320 | 0.1212 | 0.0041 | 0.0063 | 0.0004 |
| 11.94 to 12.69 | 0.1107 | 0.1028 | 0.0032 | 0.0042 | 0.0004 |
| 12.69 to 13.44 | 0.0931 | 0.0876 | 0.0023 | 0.0028 | 0.0004 |
| 13.44 to 14.18 | 0.1198 | 0.1111 | 0.0026 | 0.0057 | 0.0004 |
| 14.18 to 14.93 | 0.0936 | 0.0871 | 0.0015 | 0.0047 | 0.0003 |
| 14.93 to 15.68 | 0.0967 | 0.0894 | 0.0022 | 0.0050 | 0.0002 |
| 15.68 to 16.42 | 0.0686 | 0.0635 | 0.0016 | 0.0035 | 0.0001 |
| 16.42 to 17.17 | 0.0753 | 0.0703 | 0.0022 | 0.0027 | 0.0001 |
| 17.17 to 17.92 | 0.0372 | 0.0355 | 0.0007 | 0.0010 | 0.0000 |
| 17.92 to 18.66 | 0.1112 | 0.1071 | 0.0017 | 0.0023 | 0.0000 |
| 18.66 to 19.41 | 0.0835 | 0.0808 | 0.0014 | 0.0013 | 0.0000 |
| 19.41 to 20.16 | 0.1129 | 0.1091 | 0.0011 | 0.0027 | 0.0000 |
| 20.16 to 20.90 | 0.0603 | 0.0584 | 0.0005 | 0.0013 | 0.0000 |
| 20.90 to 21.65 | 0.0750 | 0.0731 | 0.0003 | 0.0015 | 0.0000 |
| 21.65 to 22.40 | 0.0500 | 0.0490 | 0.0000 | 0.0010 | 0.0000 |

#### Heat capacity and entropy

With x = hν/kT, a mode adds k·x²eˣ/(eˣ − 1)² to the heat capacity, k[x/(eˣ − 1) − ln(1 − e⁻ˣ)] to the entropy, and hν/2 + kT ln(1 − e⁻ˣ) to the free energy. These are averaged over the mesh, and given per atom. The mean square frequency is 142.97 THz², which corresponds to a Debye temperature of (h/k)·√(5⟨ν²⟩/3) = 741 K.

| T (K) | Free energy (meV) | Energy (meV) | Entropy (k) | Cv (k) | Cv (J/(g K)) |
| --- | --- | --- | --- | --- | --- |
| 0 | 63.79 | 63.79 | 0.0000 | 0.0000 | 0.0000 |
| 30 | 63.73 | 63.95 | 0.0851 | 0.2099 | 0.0228 |
| 40 | 63.62 | 64.19 | 0.1636 | 0.3421 | 0.0372 |
| 50 | 63.45 | 64.54 | 0.2540 | 0.4715 | 0.0513 |
| 75 | 62.63 | 65.88 | 0.5027 | 0.7692 | 0.0836 |
| 100 | 61.27 | 67.83 | 0.7611 | 1.0359 | 0.1126 |
| 125 | 59.35 | 70.33 | 1.0188 | 1.2790 | 0.1390 |
| 150 | 56.89 | 73.33 | 1.2718 | 1.4986 | 0.1629 |
| 200 | 50.35 | 80.60 | 1.7551 | 1.8624 | 0.2025 |
| 250 | 41.82 | 89.24 | 2.2013 | 2.1319 | 0.2318 |
| 300 | 31.44 | 98.87 | 2.6081 | 2.3268 | 0.2529 |
| 350 | 19.39 | 109.21 | 2.9780 | 2.4680 | 0.2683 |
| 400 | 5.83 | 120.08 | 3.3147 | 2.5717 | 0.2796 |
| 450 | −9.13 | 131.34 | 3.6223 | 2.6492 | 0.2880 |
| 500 | −25.35 | 142.88 | 3.9046 | 2.7083 | 0.2944 |
| 600 | −61.21 | 166.60 | 4.4062 | 2.7901 | 0.3033 |
| 700 | −101.10 | 190.89 | 4.8405 | 2.8423 | 0.3090 |
| 800 | −144.49 | 215.54 | 5.2224 | 2.8775 | 0.3128 |
| 900 | −190.99 | 240.45 | 5.5629 | 2.9022 | 0.3155 |
| 1000 | −240.27 | 265.54 | 5.8696 | 2.9202 | 0.3175 |

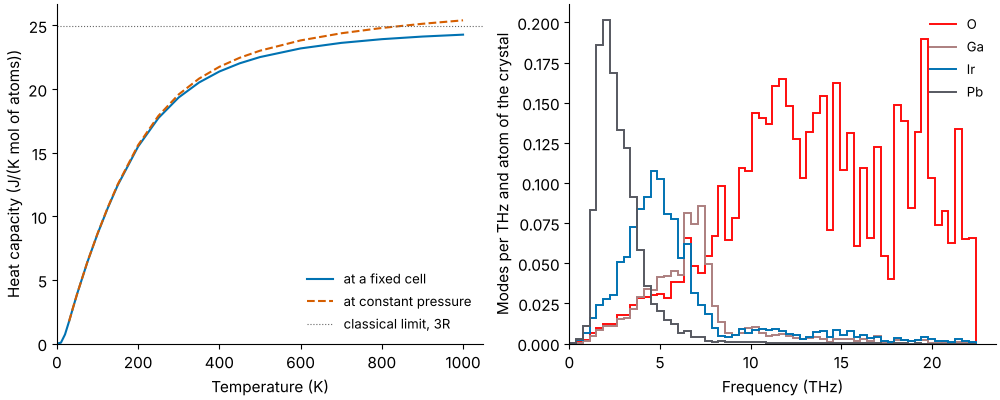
The lattice's heat capacity in F2 (left), and the density of the phonons from which it comes, divided among the elements by their shares of each mode's kinetic energy (right).

#### Stiffness

The cell was strained by ±0.6% in each of the six Voigt directions, with shears as engineering strains, and its atoms were relaxed each time. x, y and z are the Cartesian axes in which the conventional cell's unit vectors are a = (1.000, 0.002, 0.000), b = (−0.301, 0.954, −0.005), c = (−0.210, −0.135, 0.968). Stresses are in GPa, and positive in tension.

| Strain | xx | yy | zz | yz | xz | xy | Energy (meV/atom) | Largest shift (Å) |
| --- | --- | --- | --- | --- | --- | --- | --- | --- |
| +xx | 1.684 | 0.649 | 0.569 | −0.021 | 0.118 | −0.079 | 0.389 | 0.015 |
| −xx | −1.753 | −0.684 | −0.603 | 0.019 | −0.121 | 0.088 | 0.400 | 0.014 |
| +yy | 0.639 | 1.352 | 0.584 | −0.046 | 0.096 | 0.154 | 0.314 | 0.023 |
| −yy | −0.690 | −1.441 | −0.645 | 0.041 | −0.087 | −0.137 | 0.328 | 0.018 |
| +zz | 0.569 | 0.595 | 1.401 | −0.175 | 0.094 | 0.083 | 0.323 | 0.014 |
| −zz | −0.600 | −0.643 | −1.475 | 0.181 | −0.088 | −0.079 | 0.336 | 0.013 |
| +yz | −0.024 | −0.051 | −0.182 | 0.412 | 0.021 | 0.075 | 0.094 | 0.009 |
| −yz | 0.018 | 0.035 | 0.167 | −0.405 | −0.017 | −0.074 | 0.093 | 0.009 |
| +xz | 0.117 | 0.086 | 0.088 | 0.023 | 0.420 | −0.042 | 0.096 | 0.006 |
| −xz | −0.122 | −0.097 | −0.101 | −0.014 | −0.413 | 0.044 | 0.095 | 0.006 |
| +xy | −0.087 | 0.136 | 0.078 | 0.071 | −0.042 | 0.496 | 0.114 | 0.010 |
| −xy | 0.080 | −0.153 | −0.085 | −0.077 | 0.043 | −0.492 | 0.113 | 0.010 |

Each column of the stiffness is the difference between two such stresses over 0.012. So C₁₁ = (1.684 − (−1.753))/0.012 = 286.4 GPa. Making the matrix symmetric and giving it the relaxed structure's symmetry changes no entry by more than 0.4 GPa.

| C (GPa) | xx | yy | zz | yz | xz | xy |
| --- | --- | --- | --- | --- | --- | --- |
| xx | 286.4 | 110.9 | 97.5 | −3.4 | 19.9 | −13.9 |
| yy | 110.9 | 232.8 | 102.7 | −7.2 | 15.2 | 24.2 |
| zz | 97.5 | 102.7 | 239.6 | −29.4 | 15.5 | 13.6 |
| yz | −3.4 | −7.2 | −29.4 | 68.0 | 3.1 | 12.4 |
| xz | 19.9 | 15.2 | 15.5 | 3.1 | 69.4 | −7.1 |
| xy | −13.9 | 24.2 | 13.6 | 12.4 | −7.1 | 82.3 |

Its least eigenvalue is 48.9 GPa, so it resists every strain. Its inverse is the compliance S, and one over the sum of S's upper left nine entries is the static bulk modulus under even pressure, 141.8 GPa.

#### Grüneisen parameters

The force constants were calculated again in each of the twelve strained cells. A mode with eigenvector e and angular frequency ω then has γᵢ = −⟨e|∂D/∂εᵢ|e⟩/(2ω²) = −∂ln ω/∂εᵢ, where D is the dynamical matrix, and its volume parameter is the mean of γ along x, y and z. The optical modes at Γ are these. Modes within 0.005 THz share their mean. No separate long-range electric term is added to the phonons, so the splitting of longitudinal from transverse optical modes is missing at Γ and rough near it.

| Mode | THz | Mostly | γ xx | γ yy | γ zz | γ volume |
| --- | --- | --- | --- | --- | --- | --- |
| 4 | 1.45 | Pb 92% | 3.24 | 2.06 | 0.00 | 1.77 |
| 5 | 1.60 | Pb 89% | 5.94 | 4.94 | 4.87 | 5.25 |
| 6 | 1.79 | Pb 87% | 3.46 | 2.42 | 1.35 | 2.41 |
| 7 | 1.81 | Pb 87% | 2.50 | 3.51 | 1.29 | 2.43 |
| 8 | 1.91 | Pb 91% | 3.78 | 4.52 | 3.51 | 3.94 |
| 9 | 2.11 | Pb 85% | 3.01 | 4.12 | 2.43 | 3.19 |
| 10 | 2.26 | Pb 85% | 0.91 | 1.58 | 2.25 | 1.58 |
| 11 | 2.31 | Pb 76% | 1.79 | 2.35 | 2.25 | 2.13 |
| 12 | 2.34 | Pb 73% | 1.57 | 1.92 | 1.55 | 1.68 |
| 13 | 2.63 | Pb 66% | 2.33 | 3.28 | 1.77 | 2.46 |
| 14 | 2.78 | Pb 54% | 3.15 | 4.50 | 2.58 | 3.41 |
| 15 | 2.86 | Pb 48% | 2.51 | 2.48 | 2.42 | 2.47 |
| 16 | 2.88 | Pb 74% | 1.50 | 1.77 | 2.03 | 1.77 |
| 17 | 2.96 | Pb 60% | 1.82 | 2.14 | 1.39 | 1.78 |
| 18 | 3.15 | Pb 78% | 1.88 | 2.21 | 2.24 | 2.11 |
| 19 | 3.33 | Pb 55% | 1.36 | 1.76 | 1.76 | 1.62 |
| 20 | 3.41 | Pb 81% | 1.32 | 1.31 | 1.40 | 1.34 |
| 21 | 3.44 | Pb 44% | 2.15 | 3.07 | 2.27 | 2.49 |
| 22 | 3.62 | Ir 47% | 1.94 | 1.76 | 1.24 | 1.65 |
| 23 | 3.68 | Pb 51% | 0.58 | 2.14 | 0.45 | 1.06 |
| 24 | 3.75 | Pb 58% | 1.61 | 2.11 | 1.41 | 1.71 |
| 25 | 3.97 | Ir 49% | 1.38 | 2.57 | 2.15 | 2.04 |
| 26 | 4.22 | Ir 59% | 1.32 | 1.19 | 1.44 | 1.32 |
| 27 | 4.29 | Ir 54% | 1.25 | 1.68 | 1.27 | 1.40 |
| 28 | 4.50 | Ir 55% | 2.02 | 1.59 | 0.86 | 1.49 |
| 29 | 4.66 | Ir 60% | 0.87 | 0.93 | 1.22 | 1.01 |
| 30 | 4.78 | Ir 54% | 1.59 | 2.12 | 1.57 | 1.76 |
| 31 | 4.91 | Ir 54% | 1.34 | 1.40 | 1.28 | 1.34 |
| 32 | 5.02 | Ir 53% | 0.89 | 0.82 | 1.31 | 1.01 |
| 33 | 5.19 | Ir 51% | 1.62 | 1.60 | 1.93 | 1.72 |
| 34 | 5.34 | Ir 54% | 1.25 | 1.50 | 1.58 | 1.44 |
| 35 | 5.48 | Ir 49% | 1.44 | 1.03 | 1.39 | 1.29 |
| 36 | 5.55 | Ir 61% | 1.02 | 0.82 | 1.10 | 0.98 |
| 37 | 5.78 | Ir 50% | 1.57 | 1.29 | 1.34 | 1.40 |
| 38 | 5.92 | Ir 69% | 1.92 | 0.87 | 0.93 | 1.24 |
| 39 | 5.98 | Ga 51% | 2.04 | 1.03 | 0.51 | 1.19 |
| 40 | 6.17 | Ga 36% | 1.51 | 1.10 | 1.27 | 1.29 |
| 41 | 6.39 | O 57% | 0.33 | 0.47 | 0.70 | 0.50 |
| 42 | 6.42 | Ga 39% | 1.00 | 0.89 | 1.05 | 0.98 |
| 43 | 6.44 | Ga 43% | 1.33 | 0.99 | 0.91 | 1.08 |
| 44 | 6.61 | Ga 44% | 0.94 | 0.96 | 1.57 | 1.16 |
| 45 | 6.77 | Ir 49% | 1.46 | 1.06 | 1.32 | 1.28 |
| 46 | 6.95 | O 47% | 1.44 | 1.42 | 0.28 | 1.05 |
| 47 | 7.08 | Ga 52% | 1.38 | 0.86 | 1.33 | 1.19 |
| 48 | 7.19 | Ga 53% | 1.37 | 1.58 | 0.75 | 1.23 |
| 49 | 7.28 | Ga 51% | 1.38 | 0.95 | 1.23 | 1.19 |
| 50 | 7.50 | Ga 57% | 0.85 | 0.83 | 1.16 | 0.95 |
| 51 | 7.74 | O 84% | 1.82 | 1.43 | 0.87 | 1.38 |
| 52 | 8.00 | O 58% | 1.48 | 1.20 | 1.24 | 1.31 |
| 53 | 8.11 | O 75% | 0.84 | 1.63 | 0.80 | 1.09 |
| 54 | 8.43 | O 83% | 1.38 | 1.58 | 1.74 | 1.56 |
| 55 | 8.77 | O 84% | 1.41 | 1.75 | 1.23 | 1.46 |
| 56 | 9.16 | O 84% | 0.99 | 0.64 | 0.34 | 0.66 |
| 57 | 9.37 | O 84% | 1.03 | 0.97 | 0.65 | 0.88 |
| 58 | 9.68 | O 88% | 1.03 | 0.96 | 0.98 | 0.99 |
| 59 | 9.97 | O 89% | 1.32 | 1.20 | 1.32 | 1.28 |
| 60 | 10.02 | O 90% | 1.20 | 0.62 | 0.70 | 0.84 |
| 61 | 10.29 | O 84% | 1.46 | 1.07 | 1.11 | 1.21 |
| 62 | 10.34 | O 87% | 1.07 | 1.03 | 0.86 | 0.99 |
| 63 | 10.51 | O 89% | 1.10 | 0.69 | 0.75 | 0.85 |
| 64 | 10.59 | O 92% | 1.50 | 1.43 | 1.42 | 1.45 |
| 65 | 10.68 | O 89% | 1.52 | 1.54 | 0.96 | 1.34 |
| 66 | 11.02 | O 89% | 0.95 | 0.78 | 0.84 | 0.86 |
| 67 | 11.03 | O 91% | 1.04 | 0.94 | 0.72 | 0.90 |
| 68 | 11.27 | O 86% | 1.14 | 1.04 | 1.43 | 1.21 |
| 69 | 11.43 | O 93% | 1.08 | 0.77 | 0.64 | 0.83 |
| 70 | 11.53 | O 93% | 1.56 | 1.27 | 0.81 | 1.21 |
| 71 | 11.57 | O 88% | 0.70 | 1.20 | 0.99 | 0.96 |
| 72 | 11.66 | O 91% | 0.76 | 0.67 | 0.49 | 0.64 |
| 73 | 11.83 | O 93% | 1.13 | 1.38 | 1.25 | 1.25 |
| 74 | 12.06 | O 91% | 1.01 | 1.13 | 1.19 | 1.11 |
| 75 | 12.20 | O 94% | 0.97 | 0.96 | 0.83 | 0.92 |
| 76 | 12.58 | O 95% | 1.17 | 1.19 | 0.88 | 1.08 |
| 77 | 12.83 | O 95% | 0.95 | 0.84 | 1.16 | 0.98 |
| 78 | 12.91 | O 95% | 0.77 | 0.89 | 1.11 | 0.92 |
| 79 | 13.12 | O 96% | 0.99 | 0.83 | 1.37 | 1.06 |
| 80 | 13.38 | O 91% | 1.02 | 1.27 | 1.46 | 1.25 |
| 81 | 13.55 | O 95% | 1.11 | 1.03 | 0.94 | 1.03 |
| 82 | 13.59 | O 92% | 1.13 | 0.90 | 0.80 | 0.94 |
| 83 | 13.79 | O 94% | 0.95 | 1.26 | 1.40 | 1.21 |
| 84 | 13.93 | O 94% | 0.81 | 1.25 | 1.21 | 1.09 |
| 85 | 14.00 | O 93% | 1.31 | 1.01 | 1.06 | 1.13 |
| 86 | 14.17 | O 93% | 0.93 | 1.48 | 1.41 | 1.27 |
| 87 | 14.54 | O 92% | 0.98 | 1.27 | 1.01 | 1.09 |
| 88 | 14.83 | O 93% | 0.94 | 1.06 | 1.00 | 1.00 |
| 89 | 14.91 | O 94% | 0.90 | 0.99 | 0.79 | 0.89 |
| 90 | 15.02 | O 91% | 1.04 | 1.05 | 0.95 | 1.01 |
| 91 | 15.25 | O 93% | 1.01 | 0.83 | 0.93 | 0.92 |
| 92 | 15.36 | O 94% | 1.08 | 1.27 | 1.05 | 1.13 |
| 93 | 15.58 | O 94% | 1.03 | 1.24 | 1.11 | 1.13 |
| 94 | 15.86 | O 92% | 0.89 | 1.00 | 1.04 | 0.98 |
| 95 | 16.04 | O 94% | 1.72 | 1.49 | 1.19 | 1.47 |
| 96 | 16.27 | O 92% | 0.81 | 1.25 | 1.66 | 1.24 |
| 97 | 16.67 | O 91% | 1.22 | 1.14 | 1.41 | 1.26 |
| 98 | 17.03 | O 92% | 0.76 | 0.31 | 0.41 | 0.49 |
| 99 | 17.07 | O 96% | 0.91 | 0.77 | 0.91 | 0.86 |
| 100 | 17.33 | O 95% | 1.18 | 1.05 | 0.97 | 1.06 |
| 101 | 17.93 | O 96% | 1.54 | 1.47 | 1.22 | 1.41 |
| 102 | 18.12 | O 97% | 1.53 | 0.96 | 1.06 | 1.18 |
| 103 | 18.16 | O 96% | 1.84 | 1.17 | 1.03 | 1.35 |
| 104 | 18.38 | O 96% | 1.49 | 1.59 | 1.06 | 1.38 |
| 105 | 18.44 | O 97% | 1.26 | 1.45 | 1.50 | 1.40 |
| 106 | 18.93 | O 96% | 1.15 | 1.47 | 1.38 | 1.33 |
| 107 | 19.08 | O 98% | 1.15 | 1.29 | 1.53 | 1.32 |
| 108 | 19.32 | O 98% | 1.14 | 1.41 | 1.54 | 1.37 |
| 109 | 19.41 | O 96% | 1.49 | 1.56 | 1.07 | 1.37 |
| 110 | 19.64 | O 96% | 2.08 | 1.72 | 1.74 | 1.85 |
| 111 | 19.74 | O 98% | 2.01 | 1.25 | 1.26 | 1.51 |
| 112 | 19.89 | O 98% | 2.02 | 0.94 | 0.99 | 1.31 |
| 113 | 20.04 | O 95% | 2.61 | 0.76 | 1.01 | 1.46 |
| 114 | 20.55 | O 97% | 1.51 | 1.14 | 1.09 | 1.25 |
| 115 | 20.74 | O 97% | 1.54 | 1.28 | 1.22 | 1.35 |
| 116 | 21.22 | O 98% | 1.43 | 0.85 | 0.85 | 1.04 |
| 117 | 21.42 | O 98% | 1.76 | 0.95 | 1.08 | 1.26 |
| 118 | 21.50 | O 97% | 1.75 | 1.00 | 1.46 | 1.40 |
| 119 | 21.89 | O 97% | 1.71 | 1.22 | 1.58 | 1.51 |
| 120 | 22.39 | O 99% | 1.88 | 1.29 | 1.64 | 1.60 |

Over the whole mesh, with the branches numbered by frequency at each wave vector:

| Branch | Range (THz) | Mean γ | Its standard deviation | Heat capacity at 300 K (k) | Mostly |
| --- | --- | --- | --- | --- | --- |
| 1 | 0.31 to 1.52 | 2.53 | 1.19 | 0.997 | Pb 70% |
| 2 | 0.37 to 1.62 | 2.92 | 1.69 | 0.996 | Pb 72% |
| 3 | 0.57 to 1.72 | 2.95 | 1.04 | 0.995 | Pb 79% |
| 4 | 1.39 to 1.83 | 3.39 | 1.16 | 0.994 | Pb 80% |
| 5 | 1.53 to 1.95 | 3.20 | 0.78 | 0.993 | Pb 81% |
| 6 | 1.71 to 2.02 | 2.92 | 0.72 | 0.993 | Pb 81% |
| 7 | 1.80 to 2.08 | 2.75 | 0.51 | 0.992 | Pb 83% |
| 8 | 1.89 to 2.17 | 2.81 | 0.64 | 0.991 | Pb 81% |
| 9 | 1.98 to 2.27 | 2.65 | 0.58 | 0.990 | Pb 78% |
| 10 | 2.18 to 2.37 | 2.28 | 0.41 | 0.989 | Pb 77% |
| 11 | 2.25 to 2.47 | 2.13 | 0.35 | 0.988 | Pb 80% |
| 12 | 2.33 to 2.57 | 2.16 | 0.45 | 0.987 | Pb 77% |
| 13 | 2.48 to 2.73 | 2.16 | 0.54 | 0.986 | Pb 63% |
| 14 | 2.61 to 2.87 | 1.94 | 0.49 | 0.984 | Pb 62% |
| 15 | 2.72 to 2.94 | 1.77 | 0.37 | 0.983 | Pb 62% |
| 16 | 2.87 to 3.06 | 1.84 | 0.35 | 0.982 | Pb 60% |
| 17 | 2.94 to 3.19 | 1.79 | 0.34 | 0.980 | Pb 58% |
| 18 | 3.10 to 3.34 | 1.71 | 0.24 | 0.978 | Pb 59% |
| 19 | 3.19 to 3.44 | 1.67 | 0.20 | 0.977 | Pb 54% |
| 20 | 3.30 to 3.57 | 1.70 | 0.22 | 0.975 | Pb 52% |
| 21 | 3.42 to 3.75 | 1.76 | 0.28 | 0.973 | Pb 39% |
| 22 | 3.50 to 3.87 | 1.82 | 0.30 | 0.972 | Ir 38% |
| 23 | 3.59 to 3.93 | 1.85 | 0.38 | 0.970 | Ir 39% |
| 24 | 3.70 to 4.03 | 1.65 | 0.30 | 0.968 | Ir 41% |
| 25 | 3.88 to 4.14 | 1.65 | 0.33 | 0.966 | Ir 43% |
| 26 | 4.02 to 4.34 | 1.51 | 0.25 | 0.964 | Ir 49% |
| 27 | 4.16 to 4.41 | 1.48 | 0.24 | 0.961 | Ir 46% |
| 28 | 4.34 to 4.55 | 1.40 | 0.19 | 0.959 | Ir 51% |
| 29 | 4.40 to 4.68 | 1.40 | 0.21 | 0.957 | Ir 54% |
| 30 | 4.57 to 4.82 | 1.34 | 0.16 | 0.954 | Ir 55% |
| 31 | 4.70 to 4.97 | 1.30 | 0.22 | 0.952 | Ir 56% |
| 32 | 4.83 to 5.06 | 1.33 | 0.20 | 0.950 | Ir 52% |
| 33 | 4.95 to 5.19 | 1.47 | 0.22 | 0.947 | Ir 54% |
| 34 | 5.06 to 5.37 | 1.37 | 0.19 | 0.944 | Ir 50% |
| 35 | 5.17 to 5.47 | 1.29 | 0.16 | 0.942 | Ir 44% |
| 36 | 5.26 to 5.66 | 1.29 | 0.14 | 0.938 | Ir 52% |
| 37 | 5.44 to 5.86 | 1.26 | 0.13 | 0.935 | Ir 53% |
| 38 | 5.60 to 5.92 | 1.23 | 0.13 | 0.932 | Ir 46% |
| 39 | 5.79 to 6.06 | 1.11 | 0.15 | 0.928 | Ga 34% |
| 40 | 5.90 to 6.25 | 1.19 | 0.22 | 0.924 | Ir 40% |
| 41 | 6.06 to 6.43 | 1.08 | 0.18 | 0.920 | Ir 41% |
| 42 | 6.29 to 6.51 | 0.99 | 0.21 | 0.917 | Ga 38% |
| 43 | 6.39 to 6.64 | 0.95 | 0.21 | 0.914 | Ga 42% |
| 44 | 6.57 to 6.73 | 1.07 | 0.12 | 0.911 | Ir 35% |
| 45 | 6.68 to 6.85 | 1.05 | 0.11 | 0.908 | Ga 44% |
| 46 | 6.81 to 7.06 | 1.11 | 0.15 | 0.903 | Ga 48% |
| 47 | 6.92 to 7.19 | 1.06 | 0.09 | 0.900 | Ga 54% |
| 48 | 7.17 to 7.40 | 1.08 | 0.08 | 0.895 | Ga 54% |
| 49 | 7.26 to 7.57 | 1.01 | 0.10 | 0.891 | Ga 52% |
| 50 | 7.42 to 7.70 | 1.00 | 0.12 | 0.886 | Ga 49% |
| 51 | 7.68 to 8.02 | 1.08 | 0.14 | 0.879 | O 62% |
| 52 | 7.86 to 8.21 | 1.06 | 0.15 | 0.874 | O 65% |
| 53 | 8.03 to 8.47 | 1.21 | 0.14 | 0.866 | O 80% |
| 54 | 8.28 to 8.65 | 1.42 | 0.17 | 0.860 | O 85% |
| 55 | 8.54 to 9.02 | 1.23 | 0.16 | 0.851 | O 85% |
| 56 | 8.83 to 9.28 | 0.99 | 0.14 | 0.842 | O 87% |
| 57 | 9.14 to 9.56 | 1.04 | 0.12 | 0.833 | O 87% |
| 58 | 9.35 to 9.72 | 1.04 | 0.15 | 0.826 | O 87% |
| 59 | 9.58 to 9.97 | 1.05 | 0.12 | 0.820 | O 87% |
| 60 | 9.72 to 10.06 | 0.98 | 0.13 | 0.814 | O 86% |
| 61 | 9.95 to 10.30 | 0.96 | 0.16 | 0.807 | O 88% |
| 62 | 10.10 to 10.42 | 1.07 | 0.16 | 0.802 | O 88% |
| 63 | 10.25 to 10.57 | 1.18 | 0.16 | 0.797 | O 89% |
| 64 | 10.53 to 10.78 | 1.26 | 0.17 | 0.790 | O 90% |
| 65 | 10.63 to 10.92 | 1.19 | 0.15 | 0.785 | O 90% |
| 66 | 10.75 to 11.04 | 1.03 | 0.11 | 0.781 | O 90% |
| 67 | 10.90 to 11.24 | 0.97 | 0.12 | 0.774 | O 91% |
| 68 | 11.06 to 11.36 | 1.00 | 0.09 | 0.769 | O 91% |
| 69 | 11.21 to 11.53 | 0.97 | 0.08 | 0.765 | O 91% |
| 70 | 11.34 to 11.75 | 0.96 | 0.09 | 0.759 | O 92% |
| 71 | 11.44 to 11.89 | 0.95 | 0.10 | 0.754 | O 92% |
| 72 | 11.62 to 12.03 | 0.92 | 0.11 | 0.750 | O 92% |
| 73 | 11.76 to 12.12 | 0.98 | 0.13 | 0.744 | O 93% |
| 74 | 12.03 to 12.27 | 1.10 | 0.09 | 0.737 | O 93% |
| 75 | 12.08 to 12.39 | 1.03 | 0.08 | 0.733 | O 92% |
| 76 | 12.29 to 12.60 | 1.10 | 0.10 | 0.726 | O 93% |
| 77 | 12.47 to 12.81 | 1.07 | 0.12 | 0.720 | O 93% |
| 78 | 12.64 to 13.06 | 1.19 | 0.15 | 0.711 | O 94% |
| 79 | 12.83 to 13.17 | 1.07 | 0.18 | 0.704 | O 94% |
| 80 | 13.11 to 13.41 | 1.24 | 0.15 | 0.698 | O 94% |
| 81 | 13.28 to 13.58 | 1.13 | 0.11 | 0.690 | O 94% |
| 82 | 13.47 to 13.79 | 1.06 | 0.08 | 0.684 | O 92% |
| 83 | 13.60 to 13.89 | 1.03 | 0.10 | 0.679 | O 92% |
| 84 | 13.76 to 14.00 | 1.08 | 0.10 | 0.673 | O 93% |
| 85 | 13.91 to 14.18 | 1.21 | 0.12 | 0.667 | O 93% |
| 86 | 14.08 to 14.39 | 1.22 | 0.10 | 0.662 | O 93% |
| 87 | 14.28 to 14.69 | 1.11 | 0.08 | 0.650 | O 93% |
| 88 | 14.56 to 14.83 | 1.07 | 0.09 | 0.643 | O 93% |
| 89 | 14.64 to 14.99 | 1.06 | 0.08 | 0.639 | O 94% |
| 90 | 14.76 to 15.19 | 1.07 | 0.09 | 0.632 | O 93% |
| 91 | 15.09 to 15.37 | 0.97 | 0.07 | 0.624 | O 92% |
| 92 | 15.31 to 15.52 | 0.96 | 0.09 | 0.617 | O 92% |
| 93 | 15.45 to 15.69 | 1.02 | 0.10 | 0.611 | O 92% |
| 94 | 15.63 to 16.01 | 0.99 | 0.12 | 0.603 | O 91% |
| 95 | 16.04 to 16.27 | 1.36 | 0.05 | 0.590 | O 94% |
| 96 | 16.22 to 16.53 | 1.26 | 0.05 | 0.582 | O 92% |
| 97 | 16.55 to 16.85 | 1.02 | 0.10 | 0.569 | O 93% |
| 98 | 16.92 to 17.13 | 0.94 | 0.24 | 0.557 | O 93% |
| 99 | 17.07 to 17.26 | 0.78 | 0.20 | 0.553 | O 94% |
| 100 | 17.33 to 17.64 | 1.01 | 0.05 | 0.540 | O 96% |
| 101 | 17.88 to 18.03 | 1.44 | 0.05 | 0.525 | O 96% |
| 102 | 18.01 to 18.26 | 1.31 | 0.10 | 0.519 | O 96% |
| 103 | 18.11 to 18.39 | 1.25 | 0.08 | 0.514 | O 97% |
| 104 | 18.34 to 18.55 | 1.29 | 0.07 | 0.508 | O 96% |
| 105 | 18.43 to 18.72 | 1.36 | 0.05 | 0.501 | O 97% |
| 106 | 18.81 to 19.05 | 1.34 | 0.06 | 0.491 | O 97% |
| 107 | 19.01 to 19.17 | 1.36 | 0.05 | 0.485 | O 97% |
| 108 | 19.16 to 19.39 | 1.30 | 0.04 | 0.478 | O 97% |
| 109 | 19.36 to 19.51 | 1.36 | 0.04 | 0.472 | O 97% |
| 110 | 19.54 to 19.64 | 1.63 | 0.16 | 0.467 | O 96% |
| 111 | 19.62 to 19.74 | 1.62 | 0.17 | 0.464 | O 97% |
| 112 | 19.83 to 19.88 | 1.56 | 0.08 | 0.459 | O 98% |
| 113 | 20.04 to 20.27 | 1.46 | 0.03 | 0.449 | O 96% |
| 114 | 20.42 to 20.56 | 1.25 | 0.04 | 0.437 | O 97% |
| 115 | 20.66 to 20.75 | 1.33 | 0.01 | 0.430 | O 97% |
| 116 | 21.00 to 21.30 | 1.21 | 0.15 | 0.416 | O 98% |
| 117 | 21.30 to 21.42 | 1.14 | 0.12 | 0.410 | O 98% |
| 118 | 21.45 to 21.52 | 1.38 | 0.02 | 0.406 | O 97% |
| 119 | 21.87 to 22.02 | 1.50 | 0.01 | 0.391 | O 97% |
| 120 | 22.33 to 22.39 | 1.61 | 0.01 | 0.379 | O 99% |

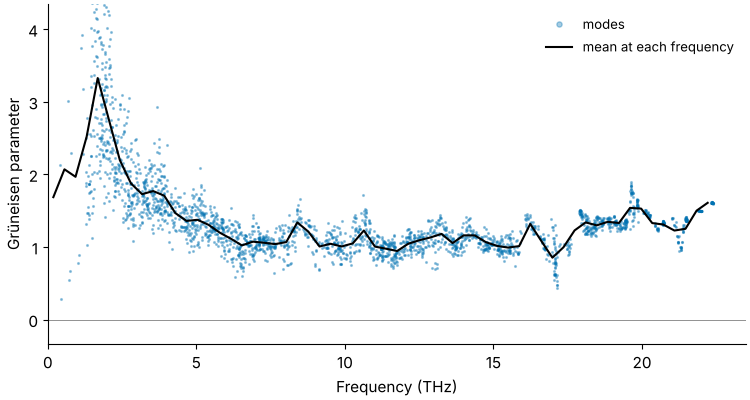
The volume Grüneisen parameters of 2,500 modes of F2 picked at random from the mesh, of which 15 lie outside the plot. A positive one softens as the crystal swells. Modes with a negative one hold 0.0% of the heat capacity at 300 K.

#### Expansion to first order

Warming at a fixed cell builds up a thermal pressure, positive in compression, whose slope with temperature is Σ c·γᵢ/V over the modes, where c is a mode's heat capacity. Letting the cell yield turns that into α = S·Σ c·γ/V. At 300 K, Cv = 2.3268 k per atom and V = 12.257 Å³ per atom, so Cv/V = 2.6209 MPa/K.

| Direction | γ, weighted by heat capacity | Thermal pressure's slope (MPa/K) | α (10⁻⁶/K) |
| --- | --- | --- | --- |
| xx | 1.529 | 4.008 | 6.86 |
| yy | 1.507 | 3.951 | 11.93 |
| zz | 1.317 | 3.451 | 8.22 |
| yz | −0.092 | −0.241 | 3.94 |
| xz | −0.076 | −0.198 | −10.49 |
| xy | −0.153 | −0.402 | −10.08 |

The first three add up to a volume coefficient of 27.0×10⁻⁶/K, and the shears are engineering strains. The tensor's principal values are 1.5, 8.1, 17.4×10⁻⁶/K. Zero-point motion alone swells the static cell by 0.68% in volume. The heat capacity at constant pressure adds T·V·α·C·α, which is 0.0288 k per atom at 300 K.

| T (K) | γ = αBV/Cv | α along a (10⁻⁶/K) | along b | along c | α volume | Volume over the static one (%) | Cp (J/(K mol of atoms)) |
| --- | --- | --- | --- | --- | --- | --- | --- |
| 30 | 2.648 | 0.90 | 3.23 | 1.35 | 4.41 | 0.684 | 1.746 |
| 40 | 2.455 | 1.34 | 4.76 | 2.13 | 6.67 | 0.690 | 2.847 |
| 50 | 2.298 | 1.72 | 6.01 | 2.82 | 8.61 | 0.698 | 3.925 |
| 75 | 2.024 | 2.52 | 8.25 | 4.24 | 12.37 | 0.724 | 6.410 |
| 100 | 1.849 | 3.22 | 9.74 | 5.32 | 15.22 | 0.759 | 8.641 |
| 125 | 1.731 | 3.85 | 10.84 | 6.21 | 17.58 | 0.800 | 10.679 |
| 150 | 1.649 | 4.43 | 11.69 | 6.96 | 19.63 | 0.846 | 12.526 |
| 200 | 1.548 | 5.44 | 12.93 | 8.14 | 22.91 | 0.953 | 15.602 |
| 250 | 1.494 | 6.24 | 13.76 | 8.97 | 25.30 | 1.074 | 17.902 |
| 300 | 1.462 | 6.83 | 14.33 | 9.57 | 27.02 | 1.205 | 19.586 |
| 350 | 1.441 | 7.27 | 14.73 | 9.99 | 28.26 | 1.343 | 20.825 |
| 400 | 1.428 | 7.60 | 15.02 | 10.29 | 29.17 | 1.487 | 21.753 |
| 450 | 1.418 | 7.85 | 15.24 | 10.52 | 29.85 | 1.635 | 22.463 |
| 500 | 1.412 | 8.05 | 15.40 | 10.69 | 30.37 | 1.785 | 23.018 |
| 600 | 1.403 | 8.32 | 15.63 | 10.93 | 31.09 | 2.093 | 23.827 |
| 700 | 1.397 | 8.49 | 15.77 | 11.08 | 31.55 | 2.406 | 24.388 |
| 800 | 1.394 | 8.61 | 15.86 | 11.18 | 31.85 | 2.723 | 24.805 |
| 900 | 1.391 | 8.69 | 15.93 | 11.25 | 32.07 | 3.043 | 25.134 |
| 1000 | 1.389 | 8.75 | 15.98 | 11.30 | 32.23 | 3.364 | 25.406 |

Under 30 K the mesh is too coarse for the few modes that count.

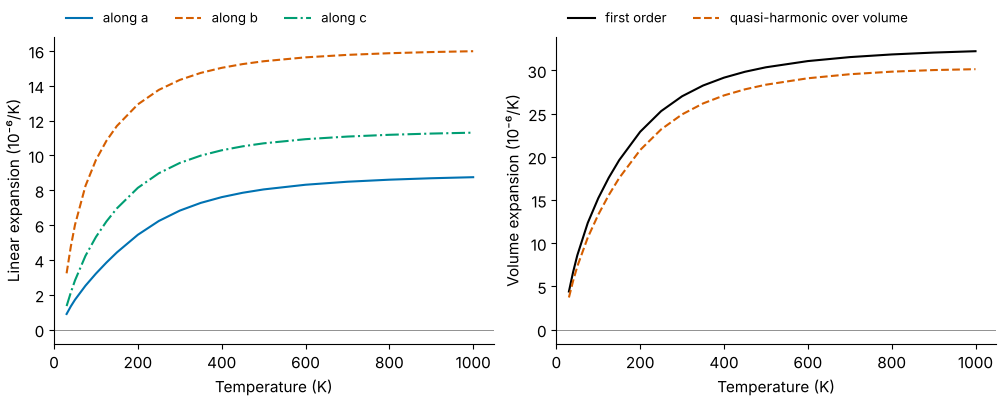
The coefficients of thermal expansion of F2, along the conventional cell's axes to first order (left) and of its volume (right). The quasi-harmonic curve ends where its least free energy leaves the volumes in the fit, or at 1,000 K.

#### The quasi-harmonic approximation over volume

At each of these volumes the cell's shape and the atoms were relaxed in the static potential, and the phonons were calculated again. Energies are in meV per atom, the static one being measured from the static minimum.

| Change (%) | Volume (Å³/atom) | Static energy | Static pressure (GPa) | Lowest mode (THz) | Mean (THz) | Phonons' free energy at 0 K | 300 K | 600 K | 900 K | In the fit |
| --- | --- | --- | --- | --- | --- | --- | --- | --- | --- | --- |
| −3.5 | 11.828 | 7.43 | 5.795 | 0.32 | 10.730 | 66.56 | 35.95 | −53.54 | −179.89 | yes |
| −2.0 | 12.012 | 2.33 | 3.136 | 0.32 | 10.534 | 65.35 | 34.06 | −56.72 | −184.47 | yes |
| −1.0 | 12.135 | 0.56 | 1.502 | 0.32 | 10.408 | 64.56 | 32.79 | −58.89 | −187.61 | yes |
| 0.0 | 12.257 | 0.00 | 0.000 | 0.31 | 10.283 | 63.79 | 31.44 | −61.21 | −190.98 | yes |
| 1.0 | 12.380 | 0.52 | −1.314 | 0.29 | 10.174 | 63.12 | 30.23 | −63.33 | −194.06 | yes |
| 2.0 | 12.502 | 1.95 | −2.398 | 0.27 | 10.082 | 62.54 | 29.17 | −65.18 | −196.76 | yes |
| 3.5 | 12.686 | 5.55 | −3.885 | 0.28 | 9.951 | 61.73 | 27.78 | −67.60 | −200.27 | yes |
| 5.0 | 12.870 | 10.87 | −5.385 | 0.30 | 9.811 | 60.86 | 26.25 | −70.26 | −204.14 | yes |
| 7.0 | 13.115 | 20.57 | −7.246 | 0.29 | 9.618 | 59.67 | 23.99 | −74.23 | −209.95 | no |
| 9.5 | 13.422 | 36.34 | −9.070 | 0.19 | 9.397 | 58.29 | 20.64 | −80.40 | −219.03 | no |

Modes that are imaginary or under 0.1 THz are left out of the sums, and take their entropy with them. So the fit uses the longest run of volumes round the static one in which a real lowest mode keeps a third of its frequency, the share that is left out changes by under 0.05%, the cell relaxed, and the results lie on smooth curves.

The static energy is fitted by a third-order Birch–Murnaghan curve, which gives the calculated pressures within 0.20 GPa, and the phonons' free energy by a parabola, which misses it at 300 K by at most 0.099 meV per atom. Their sum F is least at the equilibrium volume. There B = V·∂²F/∂V², α = (∂s/∂V)/B with s the entropy, and Cp = Cv + T·V·B·α².

| T (K) | Volume (Å³/atom) | B (GPa) | α volume (10⁻⁶/K) | The same to first order | Cp (J/(K mol of atoms)) |
| --- | --- | --- | --- | --- | --- |
| 0 | 12.3411 | 134.4 | 0.0 | 0.0 | 0.000 |
| 50 | 12.3429 | 134.2 | 7.3 | 8.6 | 3.977 |
| 75 | 12.3458 | 133.9 | 10.7 | 12.4 | 6.463 |
| 100 | 12.3494 | 133.6 | 13.3 | 15.2 | 8.697 |
| 125 | 12.3541 | 133.2 | 15.6 | 17.6 | 10.739 |
| 150 | 12.3590 | 132.9 | 17.6 | 19.6 | 12.589 |
| 200 | 12.3710 | 132.0 | 20.8 | 22.9 | 15.663 |
| 250 | 12.3846 | 131.1 | 23.2 | 25.3 | 17.951 |
| 300 | 12.3997 | 130.1 | 24.9 | 27.0 | 19.619 |
| 350 | 12.4156 | 129.1 | 26.2 | 28.3 | 20.839 |
| 400 | 12.4320 | 128.1 | 27.1 | 29.2 | 21.746 |
| 450 | 12.4492 | 127.2 | 27.8 | 29.9 | 22.434 |
| 500 | 12.4666 | 126.2 | 28.4 | 30.4 | 22.969 |
| 600 | 12.5026 | 124.3 | 29.1 | 31.1 | 23.734 |
| 700 | 12.5393 | 122.4 | 29.6 | 31.5 | 24.252 |
| 800 | 12.5765 | 120.6 | 29.9 | 31.9 | 24.624 |
| 900 | 12.6143 | 118.9 | 30.0 | 32.1 | 24.907 |
| 1000 | 12.6523 | 117.3 | 30.1 | 32.2 | 25.130 |

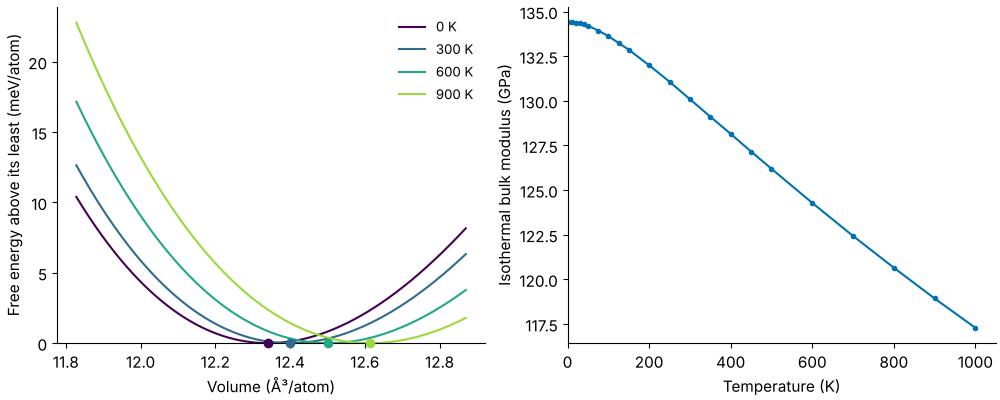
The fitted quasi-harmonic free energy of F2 against volume, each curve measured from its own lowest value, with a dot on each minimum that lies inside the range (left). The bulk modulus is the curvature at the minimum (right).

#### Error bars

The first-order calculation was repeated with a supercell of 1280 atoms, a mesh of 6×6×4 and strains of ±1.0%. Its lowest mode is 0.43 THz. At 300 K the two runs give the following.

| Run | α along a (10⁻⁶/K) | along b | along c | α volume | γ = αBV/Cv | Static B (GPa) | Cp (J/(K mol of atoms)) | Entropy (J/(K mol of atoms)) |
| --- | --- | --- | --- | --- | --- | --- | --- | --- |
| Main | 6.83 | 14.33 | 9.57 | 27.02 | 1.46 | 141.80 | 19.59 | 21.69 |
| Repeated | 6.95 | 13.49 | 9.24 | 26.51 | 1.43 | 141.55 | 19.57 | 21.68 |

The fit over volume was repeated without an outer volume.

| Fit | B (GPa) | α volume (10⁻⁶/K) |
| --- | --- | --- |
| All volumes | 130.09 | 24.92 |
| Without the smallest | 131.66 | 25.06 |
| Without the largest | 128.80 | 25.27 |

The potential was tested against r²SCAN+rVV10 (with parallel spins, and no U) in a cell of 40 atoms of F2, at rest and with every atom moved at random by about 0.06 Å along each axis, one way and then the opposite way. The part of the forces that changes sign is harmonic, and the part that keeps its sign is anharmonic.

| Part | DFT's rms force (eV/Å) | The potential's over DFT's, by least squares | Rms miss |
| --- | --- | --- | --- |
| Harmonic | 1.4374 | 1.01 | 3% |
| Anharmonic | 0.3404 | 0.99 | 6% |

Scaling each set of constants to match DFT gives a further row. The expansion goes as the cubic constants over the square of the harmonic ones, γ as their plain ratio, B as the harmonic ones, and the entropy as −1.5R times their logarithm.

| Value | Source | Arithmetic | Change |
| --- | --- | --- | --- |
| Volume expansion, first order (10⁻⁶/K) | supercell, mesh and strain | 26.51 − 27.02 | −0.51 |
| Volume expansion, first order (10⁻⁶/K) | the two theories | 24.92 − 27.02 | −2.10 |
| Volume expansion, first order (10⁻⁶/K) | the potential against DFT | 27.02 × (1.01²/0.99 − 1) | 0.82 |
| Volume expansion, quasi-harmonic over volume (10⁻⁶/K) | the two theories | 27.02 − 24.92 | 2.10 |
| Volume expansion, quasi-harmonic over volume (10⁻⁶/K) | the fit's range | 25.27 − 24.92 | 0.35 |
| Volume expansion, quasi-harmonic over volume (10⁻⁶/K) | the potential against DFT | 24.92 × (1.01²/0.99 − 1) | 0.76 |
| Grüneisen parameter, αBV/Cv | supercell, mesh and strain | 1.43 − 1.46 | −0.03 |
| Grüneisen parameter, αBV/Cv | the two theories | −2.10 × 0.0541, which is BV/Cv in 10⁶ K | −0.11 |
| Grüneisen parameter, αBV/Cv | the potential against DFT | 1.46 × (1.01/0.99 − 1) | 0.03 |
| Cp (J/(K mol of atoms)) | supercell, mesh and strain | 19.57 − 19.59 | −0.02 |
| Cp (J/(K mol of atoms)) | the expansion's bar | 2 × 2.31/27.02 × 0.24, which is Cp − Cv | 0.04 |
| Vibrational entropy (J/(K mol of atoms)) | supercell, mesh and strain | 21.68 − 21.69 | −0.01 |
| Vibrational entropy (J/(K mol of atoms)) | the potential against DFT | 1.5R × ln 1.01 | 0.12 |
| Static bulk modulus (GPa) | supercell, mesh and strain | 141.55 − 141.80 | −0.25 |
| Static bulk modulus (GPa) | the potential against DFT | 141.80 × (1/1.01 − 1) | −1.40 |
| Bulk modulus, quasi-harmonic over volume (GPa) | the fit's range | 131.66 − 130.09 | 1.57 |
| Bulk modulus, quasi-harmonic over volume (GPa) | the potential against DFT | 130.09 × (1/1.01 − 1) | −1.29 |

A value's bar is the root of the sum of the squares of its changes, and at least one in the last place that is printed.

### The polymorph's values

| At 300 K | Value | Error bar | The bar covers |
| --- | --- | --- | --- |
| Volume expansion, first order (10⁻⁶/K) | 27.0 | ±2.3 | supercell, mesh and strain; the two theories; the potential against DFT |
| Volume expansion, quasi-harmonic over volume (10⁻⁶/K) | 24.9 | ±2.3 | the two theories; the fit's range; the potential against DFT |
| Grüneisen parameter, αBV/Cv | 1.46 | ±0.12 | supercell, mesh and strain; the two theories; the potential against DFT |
| Cp (J/(K mol of atoms)) | 19.59 | ±0.04 | supercell, mesh and strain; the expansion's bar |
| Vibrational entropy (J/(K mol of atoms)) | 21.69 | ±0.12 | supercell, mesh and strain; the potential against DFT |
| Static bulk modulus (GPa) | 141.8 | ±1.4 | supercell, mesh and strain; the potential against DFT |
| Bulk modulus, quasi-harmonic over volume (GPa) | 130.1 | ±2.0 | the fit's range; the potential against DFT |
| Cp (J/(g K)) | 0.256 | ±0.001 | supercell, mesh and strain; the expansion's bar |
| Debye temperature of the hot limit, from the mean square frequency (K) | 741 | not calculated | nothing |

The linear expansion of F2 at 300 K, to first order and in 10⁻⁶/K, is:

| Run | Along a | Along b | Along c | Least principal value | Middle | Greatest |
| --- | --- | --- | --- | --- | --- | --- |
| Main | 6.8 | 14.3 | 9.6 | 1.5 | 8.1 | 17.4 |
| Repeated with other settings | 7.0 | 13.5 | 9.2 | 2.5 | 6.8 | 17.2 |

No bar covers anharmonicity beyond the quasi-harmonic level or the functional's error. The test against DFT enters only as overall ratios of the forces in a fixed cell, and strains nothing, so the potential's error can be far over these bars, most of all in the bulk modulus. The potential has no spins, so magnetic order, its heat capacity and its coupling to the lattice are left out. No separate long-range electric term is added to the phonons, so the splitting of longitudinal from transverse optical modes is missing at Γ and rough near it. Values above room temperature assume that the phase survives. The electrons' heat capacity is left out.

## Thermal conductivity of the lattice of polymorph F2

The phonons here are calculated in the learned interatomic potential that was used for the structure search.

Phonons carry heat in two ways. Each mode travels as a particle until it is scattered, which gives κ = Σ c·v·v·τ/V from its heat capacity c, group velocity v and lifetime τ. Where branches lie closer together than their widths, heat also passes between them like a wave. That second part, the coherence, comes from the terms of the Green–Kubo formula that join two different branches at one wave vector, each weighted by a Lorentzian of their difference in frequency with the sum of their widths. It is negligible in simple crystals, but its share grows with temperature, and it can dominate in large or soft cells. Both need the modes' widths, and so the cubic part of the energy.

Polymorph F2's values are those of ordering F2-1 (P1, 40 atoms) alone. It stands for 99% of the weight at 300 K, which is its own and that of any other orderings that weren't calculated and are assigned to it. It is periodic, so disorder among the sites isn't included.

### Polymorph F2

The structure (40 atoms in the primitive cell) is at rest in the potential, and its harmonic constants come from a supercell of 3360 atoms.

#### How anharmonic it is

Six supercells were drawn at each temperature from the harmonic phonons' own distribution of displacements, with zero-point motion and without modes under 0.3 THz. The measure is the rms of the force that the harmonic constants miss, over the rms of the whole force. The test's supercell is smaller than the phonons', and has harmonic constants of its own. Perturbation theory is taken here to be rough where that passes 0.4.

| T (K) | All atoms | O | Ga | Ir | Pb |
| --- | --- | --- | --- | --- | --- |
| 100 | 0.164 | 0.153 | 0.235 | 0.154 | 0.214 |
| 300 | 0.206 | 0.201 | 0.268 | 0.180 | 0.271 |
| 600 | 0.282 | 0.283 | 0.361 | 0.219 | 0.361 |

#### Third-order force constants

Each atom of the primitive cell was moved by ±0.03 Å along each axis, together with each atom within 4.95 Å of it, in a supercell of 160 atoms. That took 56,376 supercells. From the force F on a third atom, Φ = −[F(+,+) − F(+,−) − F(−,+) + F(−,−)]/(4h²), where h is the step. The constants were kept for the 29,968 ordered sets of three atoms, the first in the primitive cell, that all lie within that range of one another. They should not depend on the order of the three, and averaging over the orders changed them by 1.19%. They should also sum to zero over any one atom, since moving the whole crystal costs nothing. The cut-off breaks that rule slightly, and restoring it changed them by 3.16%.

#### Widths

A mode decays into two others, or merges with one, at a rate given by the golden rule, and its width is that rate over 2π. The sum runs over a mesh of 120 wave vectors, of which 62 are distinct, with tetrahedra for the conservation of energy. Natural isotopes add a width that doesn't depend on temperature. Widths here are full widths in THz, and a lifetime is τ = 1/(2π × width). These are the optical modes at Γ. The rule fails for a mode that is wider than its frequency, and overstates the isotopes' width in a flat branch. No separate long-range electric term is added to the phonons, so the splitting of longitudinal from transverse optical modes is missing at Γ and rough near it.

| Mode | THz | Width at 100 K | 300 K | 600 K | From isotopes | Lifetime at 300 K (ps) |
| --- | --- | --- | --- | --- | --- | --- |
| 4 | 1.45 | 0.0063 | 0.0241 | 0.0499 | 0.0001 | 6.59 |
| 5 | 1.60 | 0.0089 | 0.0347 | 0.0726 | 0.0001 | 4.57 |
| 6 | 1.79 | 0.0048 | 0.0199 | 0.0421 | 0.0001 | 7.94 |
| 7 | 1.81 | 0.0083 | 0.0346 | 0.0727 | 0.0001 | 4.59 |
| 8 | 1.91 | 0.0097 | 0.0390 | 0.0818 | 0.0001 | 4.07 |
| 9 | 2.11 | 0.0104 | 0.0409 | 0.0856 | 0.0001 | 3.88 |
| 10 | 2.26 | 0.0079 | 0.0349 | 0.0745 | 0.0001 | 4.55 |
| 11 | 2.31 | 0.0074 | 0.0302 | 0.0637 | 0.0001 | 5.24 |
| 12 | 2.34 | 0.0074 | 0.0308 | 0.0652 | 0.0001 | 5.16 |
| 13 | 2.63 | 0.0100 | 0.0391 | 0.0820 | 0.0001 | 4.06 |
| 14 | 2.78 | 0.0236 | 0.0846 | 0.1742 | 0.0001 | 1.88 |
| 15 | 2.86 | 0.0165 | 0.0664 | 0.1397 | 0.0001 | 2.39 |
| 16 | 2.88 | 0.0076 | 0.0316 | 0.0668 | 0.0001 | 5.03 |
| 17 | 2.96 | 0.0144 | 0.0580 | 0.1221 | 0.0001 | 2.74 |
| 18 | 3.15 | 0.0100 | 0.0392 | 0.0825 | 0.0002 | 4.05 |
| 19 | 3.33 | 0.0122 | 0.0476 | 0.1003 | 0.0001 | 3.33 |
| 20 | 3.41 | 0.0151 | 0.0539 | 0.1115 | 0.0001 | 2.95 |
| 21 | 3.44 | 0.0291 | 0.1011 | 0.2082 | 0.0001 | 1.57 |
| 22 | 3.62 | 0.0202 | 0.0717 | 0.1482 | 0.0001 | 2.22 |
| 23 | 3.68 | 0.0135 | 0.0555 | 0.1176 | 0.0001 | 2.86 |
| 24 | 3.75 | 0.0171 | 0.0648 | 0.1360 | 0.0002 | 2.45 |
| 25 | 3.97 | 0.0311 | 0.1097 | 0.2280 | 0.0003 | 1.45 |
| 26 | 4.22 | 0.0121 | 0.0504 | 0.1086 | 0.0001 | 3.15 |
| 27 | 4.29 | 0.0264 | 0.1041 | 0.2221 | 0.0005 | 1.52 |
| 28 | 4.50 | 0.0231 | 0.0897 | 0.1894 | 0.0002 | 1.77 |
| 29 | 4.66 | 0.0174 | 0.0665 | 0.1400 | 0.0005 | 2.38 |
| 30 | 4.78 | 0.0286 | 0.1048 | 0.2192 | 0.0002 | 1.52 |
| 31 | 4.91 | 0.0211 | 0.0871 | 0.1860 | 0.0010 | 1.81 |
| 32 | 5.02 | 0.0194 | 0.0697 | 0.1452 | 0.0007 | 2.26 |
| 33 | 5.19 | 0.0221 | 0.0861 | 0.1818 | 0.0006 | 1.84 |
| 34 | 5.34 | 0.0273 | 0.1036 | 0.2188 | 0.0011 | 1.52 |
| 35 | 5.48 | 0.0284 | 0.1118 | 0.2358 | 0.0004 | 1.42 |
| 36 | 5.55 | 0.0226 | 0.0821 | 0.1721 | 0.0004 | 1.93 |
| 37 | 5.78 | 0.0276 | 0.1050 | 0.2220 | 0.0008 | 1.50 |
| 38 | 5.92 | 0.0312 | 0.1063 | 0.2204 | 0.0006 | 1.49 |
| 39 | 5.98 | 0.0401 | 0.1528 | 0.3218 | 0.0037 | 1.02 |
| 40 | 6.17 | 0.0430 | 0.1715 | 0.3643 | 0.0013 | 0.921 |
| 41 | 6.39 | 0.0508 | 0.2135 | 0.4576 | 0.0015 | 0.740 |
| 42 | 6.42 | 0.0343 | 0.1364 | 0.2906 | 0.0025 | 1.15 |
| 43 | 6.44 | 0.0281 | 0.1158 | 0.2486 | 0.0034 | 1.34 |
| 44 | 6.61 | 0.0292 | 0.1419 | 0.3140 | 0.0008 | 1.12 |
| 45 | 6.77 | 0.0281 | 0.1111 | 0.2374 | 0.0026 | 1.40 |
| 46 | 6.95 | 0.0423 | 0.1802 | 0.3878 | 0.0033 | 0.867 |
| 47 | 7.08 | 0.0380 | 0.1696 | 0.3704 | 0.0031 | 0.922 |
| 48 | 7.19 | 0.0427 | 0.1645 | 0.3482 | 0.0018 | 0.957 |
| 49 | 7.28 | 0.0467 | 0.1835 | 0.3905 | 0.0178 | 0.791 |
| 50 | 7.50 | 0.0326 | 0.1400 | 0.3030 | 0.0046 | 1.10 |
| 51 | 7.74 | 0.0583 | 0.2176 | 0.4578 | 0.0003 | 0.730 |
| 52 | 8.00 | 0.0692 | 0.2730 | 0.5847 | 0.0026 | 0.578 |
| 53 | 8.11 | 0.0849 | 0.2977 | 0.6211 | 0.0007 | 0.533 |
| 54 | 8.43 | 0.0716 | 0.2596 | 0.5466 | 0.0014 | 0.610 |
| 55 | 8.77 | 0.0742 | 0.2868 | 0.6130 | 0.0010 | 0.553 |
| 56 | 9.16 | 0.0872 | 0.3096 | 0.6518 | 0.0005 | 0.513 |
| 57 | 9.37 | 0.0782 | 0.2702 | 0.5664 | 0.0010 | 0.587 |
| 58 | 9.68 | 0.0857 | 0.2715 | 0.5588 | 0.0012 | 0.584 |
| 59 | 9.97 | 0.0750 | 0.2343 | 0.4819 | 0.0006 | 0.678 |
| 60 | 10.02 | 0.0681 | 0.2175 | 0.4489 | 0.0007 | 0.729 |
| 61 | 10.29 | 0.0790 | 0.2583 | 0.5382 | 0.0016 | 0.612 |
| 62 | 10.34 | 0.0741 | 0.2494 | 0.5215 | 0.0011 | 0.635 |
| 63 | 10.51 | 0.0744 | 0.2396 | 0.4958 | 0.0003 | 0.663 |
| 64 | 10.59 | 0.0756 | 0.2261 | 0.4630 | 0.0023 | 0.697 |
| 65 | 10.68 | 0.0837 | 0.2420 | 0.4922 | 0.0017 | 0.653 |
| 66 | 11.02 | 0.0972 | 0.2877 | 0.5886 | 0.0005 | 0.552 |
| 67 | 11.03 | 0.0905 | 0.2757 | 0.5660 | 0.0005 | 0.576 |
| 68 | 11.27 | 0.0727 | 0.2241 | 0.4639 | 0.0025 | 0.702 |
| 69 | 11.43 | 0.0901 | 0.2628 | 0.5364 | 0.0016 | 0.602 |
| 70 | 11.53 | 0.0801 | 0.2264 | 0.4581 | 0.0012 | 0.699 |
| 71 | 11.57 | 0.1242 | 0.3342 | 0.6750 | 0.0024 | 0.473 |
| 72 | 11.66 | 0.0869 | 0.2384 | 0.4789 | 0.0020 | 0.662 |
| 73 | 11.83 | 0.0986 | 0.2994 | 0.6184 | 0.0007 | 0.530 |
| 74 | 12.06 | 0.1326 | 0.3613 | 0.7271 | 0.0012 | 0.439 |
| 75 | 12.20 | 0.0902 | 0.2364 | 0.4715 | 0.0031 | 0.664 |
| 76 | 12.58 | 0.0969 | 0.2630 | 0.5292 | 0.0028 | 0.599 |
| 77 | 12.83 | 0.1341 | 0.3270 | 0.6463 | 0.0012 | 0.485 |
| 78 | 12.91 | 0.1560 | 0.4272 | 0.8632 | 0.0014 | 0.371 |
| 79 | 13.12 | 0.1628 | 0.4033 | 0.7988 | 0.0006 | 0.394 |
| 80 | 13.38 | 0.1055 | 0.2846 | 0.5739 | 0.0026 | 0.554 |
| 81 | 13.55 | 0.1280 | 0.3219 | 0.6380 | 0.0018 | 0.492 |
| 82 | 13.59 | 0.1334 | 0.3181 | 0.6273 | 0.0022 | 0.497 |
| 83 | 13.79 | 0.1151 | 0.2964 | 0.5924 | 0.0023 | 0.533 |
| 84 | 13.93 | 0.1253 | 0.2965 | 0.5823 | 0.0022 | 0.533 |
| 85 | 14.00 | 0.1482 | 0.3537 | 0.6958 | 0.0017 | 0.448 |
| 86 | 14.17 | 0.1195 | 0.2793 | 0.5463 | 0.0061 | 0.558 |
| 87 | 14.54 | 0.1379 | 0.3141 | 0.6119 | 0.0020 | 0.503 |
| 88 | 14.83 | 0.0946 | 0.2115 | 0.4099 | 0.0066 | 0.730 |
| 89 | 14.91 | 0.1424 | 0.3146 | 0.6060 | 0.0028 | 0.501 |
| 90 | 15.02 | 0.1243 | 0.2839 | 0.5516 | 0.0016 | 0.557 |
| 91 | 15.25 | 0.1449 | 0.3179 | 0.6142 | 0.0019 | 0.498 |
| 92 | 15.36 | 0.1201 | 0.2790 | 0.5446 | 0.0032 | 0.564 |
| 93 | 15.58 | 0.1606 | 0.3372 | 0.6451 | 0.0046 | 0.466 |
| 94 | 15.86 | 0.1744 | 0.3773 | 0.7241 | 0.0026 | 0.419 |
| 95 | 16.04 | 0.1166 | 0.2597 | 0.5012 | 0.0022 | 0.608 |
| 96 | 16.27 | 0.1710 | 0.3677 | 0.7047 | 0.0036 | 0.429 |
| 97 | 16.67 | 0.1565 | 0.3498 | 0.6803 | 0.0064 | 0.447 |
| 98 | 17.03 | 0.2078 | 0.3996 | 0.7481 | 0.0150 | 0.384 |
| 99 | 17.07 | 0.1865 | 0.3778 | 0.7166 | 0.0071 | 0.413 |
| 100 | 17.33 | 0.1215 | 0.2585 | 0.4936 | 0.0000 | 0.616 |
| 101 | 17.93 | 0.1361 | 0.2666 | 0.5005 | 0.0474 | 0.507 |
| 102 | 18.12 | 0.1423 | 0.2872 | 0.5418 | 0.0096 | 0.536 |
| 103 | 18.16 | 0.1287 | 0.2533 | 0.4748 | 0.0101 | 0.604 |
| 104 | 18.38 | 0.1402 | 0.2683 | 0.4998 | 0.0114 | 0.569 |
| 105 | 18.44 | 0.1573 | 0.3031 | 0.5666 | 0.0089 | 0.510 |
| 106 | 18.93 | 0.1683 | 0.3107 | 0.5731 | 0.0138 | 0.490 |
| 107 | 19.08 | 0.1214 | 0.2220 | 0.4089 | 0.0388 | 0.610 |
| 108 | 19.32 | 0.1783 | 0.3305 | 0.6103 | 0.0056 | 0.473 |
| 109 | 19.41 | 0.1487 | 0.2708 | 0.4976 | 0.0057 | 0.576 |
| 110 | 19.64 | 0.0889 | 0.1660 | 0.3073 | 0.0321 | 0.804 |
| 111 | 19.74 | 0.1182 | 0.2160 | 0.3965 | 0.0000 | 0.737 |
| 112 | 19.89 | 0.1716 | 0.3079 | 0.5631 | 0.0000 | 0.517 |
| 113 | 20.04 | 0.0781 | 0.1487 | 0.2764 | 0.0000 | 1.07 |
| 114 | 20.55 | 0.1920 | 0.3252 | 0.5853 | 0.0174 | 0.465 |
| 115 | 20.74 | 0.2222 | 0.3891 | 0.7056 | 0.0287 | 0.381 |
| 116 | 21.22 | 0.1611 | 0.2682 | 0.4794 | 0.0232 | 0.546 |
| 117 | 21.42 | 0.1496 | 0.2463 | 0.4389 | 0.0000 | 0.646 |
| 118 | 21.50 | 0.1344 | 0.2229 | 0.3981 | 0.0527 | 0.577 |
| 119 | 21.89 | 0.1112 | 0.1802 | 0.3197 | 0.0487 | 0.695 |
| 120 | 22.39 | 0.0796 | 0.1319 | 0.2348 | 0.0000 | 1.21 |

Over the whole mesh at 300 K, with the branches numbered by frequency and the means weighted by heat capacity:

| Branch | Mean THz | Heat capacity (kJ/(m³ K)) | Mean speed (km/s) | Mean width (THz) | Particle conductivity (mW/(m K)) |
| --- | --- | --- | --- | --- | --- |
| 1 | 1.22 | 27.8 | 1.169 | 0.0219 | 298.7 |
| 2 | 1.36 | 27.8 | 1.158 | 0.0238 | 475.8 |
| 3 | 1.53 | 27.8 | 0.760 | 0.0270 | 158.6 |
| 4 | 1.64 | 28.0 | 0.589 | 0.0288 | 39.9 |
| 5 | 1.78 | 28.0 | 0.430 | 0.0334 | 16.6 |
| 6 | 1.86 | 28.0 | 0.376 | 0.0327 | 9.1 |
| 7 | 1.94 | 27.9 | 0.421 | 0.0323 | 11.0 |
| 8 | 2.04 | 27.9 | 0.459 | 0.0357 | 15.9 |
| 9 | 2.15 | 27.9 | 0.480 | 0.0358 | 13.2 |
| 10 | 2.26 | 27.9 | 0.339 | 0.0336 | 7.4 |
| 11 | 2.35 | 27.8 | 0.337 | 0.0319 | 6.7 |
| 12 | 2.44 | 27.8 | 0.444 | 0.0329 | 13.4 |
| 13 | 2.60 | 27.8 | 0.406 | 0.0399 | 8.3 |
| 14 | 2.73 | 27.7 | 0.433 | 0.0406 | 10.0 |
| 15 | 2.83 | 27.7 | 0.442 | 0.0412 | 9.3 |
| 16 | 2.96 | 27.6 | 0.398 | 0.0489 | 5.7 |
| 17 | 3.07 | 27.6 | 0.465 | 0.0514 | 7.6 |
| 18 | 3.20 | 27.6 | 0.407 | 0.0506 | 5.9 |
| 19 | 3.32 | 27.5 | 0.409 | 0.0537 | 5.5 |
| 20 | 3.42 | 27.5 | 0.411 | 0.0613 | 5.4 |
| 21 | 3.55 | 27.4 | 0.558 | 0.0714 | 8.0 |
| 22 | 3.67 | 27.4 | 0.495 | 0.0819 | 5.7 |
| 23 | 3.77 | 27.3 | 0.532 | 0.0872 | 5.7 |
| 24 | 3.89 | 27.3 | 0.490 | 0.0806 | 6.0 |
| 25 | 4.02 | 27.2 | 0.505 | 0.0862 | 5.8 |
| 26 | 4.16 | 27.1 | 0.496 | 0.0846 | 5.6 |
| 27 | 4.30 | 27.1 | 0.472 | 0.0908 | 4.2 |
| 28 | 4.44 | 27.0 | 0.368 | 0.0833 | 3.0 |
| 29 | 4.56 | 26.9 | 0.500 | 0.0861 | 5.4 |
| 30 | 4.69 | 26.9 | 0.439 | 0.0859 | 4.1 |
| 31 | 4.82 | 26.8 | 0.510 | 0.0833 | 5.6 |
| 32 | 4.94 | 26.7 | 0.423 | 0.0923 | 3.5 |
| 33 | 5.07 | 26.7 | 0.451 | 0.0880 | 4.3 |
| 34 | 5.20 | 26.6 | 0.486 | 0.0989 | 4.3 |
| 35 | 5.32 | 26.5 | 0.449 | 0.1044 | 3.4 |
| 36 | 5.49 | 26.4 | 0.529 | 0.0998 | 5.6 |
| 37 | 5.65 | 26.3 | 0.591 | 0.1106 | 5.7 |
| 38 | 5.79 | 26.2 | 0.488 | 0.1226 | 3.7 |
| 39 | 5.93 | 26.1 | 0.409 | 0.1504 | 2.1 |
| 40 | 6.11 | 26.0 | 0.485 | 0.1306 | 3.2 |
| 41 | 6.27 | 25.9 | 0.477 | 0.1283 | 3.4 |
| 42 | 6.41 | 25.8 | 0.319 | 0.1578 | 1.1 |
| 43 | 6.52 | 25.7 | 0.455 | 0.1611 | 2.1 |
| 44 | 6.66 | 25.6 | 0.262 | 0.1439 | 0.8 |
| 45 | 6.77 | 25.6 | 0.345 | 0.1620 | 1.3 |
| 46 | 6.94 | 25.4 | 0.428 | 0.1646 | 1.8 |
| 47 | 7.08 | 25.3 | 0.373 | 0.1619 | 1.4 |
| 48 | 7.26 | 25.2 | 0.333 | 0.1930 | 1.0 |
| 49 | 7.40 | 25.1 | 0.407 | 0.1818 | 1.5 |
| 50 | 7.59 | 24.9 | 0.447 | 0.1906 | 1.6 |
| 51 | 7.82 | 24.8 | 0.448 | 0.2482 | 1.3 |
| 52 | 8.01 | 24.6 | 0.561 | 0.2697 | 2.0 |
| 53 | 8.27 | 24.4 | 0.607 | 0.2714 | 2.3 |
| 54 | 8.46 | 24.2 | 0.467 | 0.2754 | 1.5 |
| 55 | 8.78 | 24.0 | 0.763 | 0.2735 | 3.5 |
| 56 | 9.04 | 23.7 | 0.629 | 0.2915 | 2.2 |
| 57 | 9.35 | 23.5 | 0.681 | 0.2514 | 2.8 |
| 58 | 9.55 | 23.3 | 0.705 | 0.2521 | 3.2 |
| 59 | 9.74 | 23.1 | 0.640 | 0.2469 | 2.7 |
| 60 | 9.91 | 22.9 | 0.538 | 0.2536 | 1.8 |
| 61 | 10.14 | 22.7 | 0.517 | 0.2818 | 1.5 |
| 62 | 10.27 | 22.6 | 0.531 | 0.2724 | 1.5 |
| 63 | 10.42 | 22.4 | 0.573 | 0.2528 | 1.9 |
| 64 | 10.62 | 22.3 | 0.516 | 0.2494 | 1.6 |
| 65 | 10.77 | 22.1 | 0.534 | 0.2485 | 1.7 |
| 66 | 10.90 | 22.0 | 0.466 | 0.2490 | 1.3 |
| 67 | 11.09 | 21.8 | 0.474 | 0.2686 | 1.5 |
| 68 | 11.23 | 21.7 | 0.447 | 0.2570 | 1.2 |
| 69 | 11.37 | 21.5 | 0.505 | 0.2699 | 1.5 |
| 70 | 11.54 | 21.4 | 0.548 | 0.2771 | 1.5 |
| 71 | 11.66 | 21.2 | 0.586 | 0.2930 | 1.6 |
| 72 | 11.78 | 21.1 | 0.574 | 0.2916 | 1.5 |
| 73 | 11.95 | 21.0 | 0.519 | 0.2840 | 1.4 |
| 74 | 12.14 | 20.8 | 0.407 | 0.2920 | 0.8 |
| 75 | 12.25 | 20.6 | 0.464 | 0.2905 | 1.0 |
| 76 | 12.45 | 20.4 | 0.456 | 0.2924 | 0.9 |
| 77 | 12.61 | 20.3 | 0.511 | 0.3175 | 1.1 |
| 78 | 12.86 | 20.0 | 0.586 | 0.3514 | 1.2 |
| 79 | 13.04 | 19.8 | 0.550 | 0.3636 | 1.1 |
| 80 | 13.23 | 19.6 | 0.480 | 0.3411 | 0.9 |
| 81 | 13.43 | 19.4 | 0.462 | 0.3314 | 0.8 |
| 82 | 13.60 | 19.3 | 0.498 | 0.3042 | 1.0 |
| 83 | 13.74 | 19.1 | 0.441 | 0.3103 | 0.8 |
| 84 | 13.89 | 19.0 | 0.379 | 0.3134 | 0.6 |
| 85 | 14.05 | 18.8 | 0.422 | 0.2818 | 0.9 |
| 86 | 14.20 | 18.6 | 0.394 | 0.2927 | 0.7 |
| 87 | 14.52 | 18.3 | 0.549 | 0.2791 | 1.4 |
| 88 | 14.72 | 18.1 | 0.435 | 0.2682 | 0.8 |
| 89 | 14.82 | 18.0 | 0.419 | 0.2716 | 0.7 |
| 90 | 15.00 | 17.8 | 0.651 | 0.3263 | 1.6 |
| 91 | 15.21 | 17.6 | 0.396 | 0.3382 | 0.5 |
| 92 | 15.40 | 17.4 | 0.349 | 0.3275 | 0.4 |
| 93 | 15.57 | 17.2 | 0.410 | 0.3324 | 0.5 |
| 94 | 15.80 | 17.0 | 0.457 | 0.3215 | 0.7 |
| 95 | 16.13 | 16.6 | 0.295 | 0.3110 | 0.3 |
| 96 | 16.36 | 16.4 | 0.421 | 0.3407 | 0.5 |
| 97 | 16.72 | 16.0 | 0.405 | 0.3389 | 0.5 |
| 98 | 17.04 | 15.7 | 0.250 | 0.3875 | 0.2 |
| 99 | 17.14 | 15.6 | 0.226 | 0.3580 | 0.2 |
| 100 | 17.52 | 15.2 | 0.339 | 0.2777 | 0.4 |
| 101 | 17.94 | 14.8 | 0.172 | 0.3055 | 0.1 |
| 102 | 18.11 | 14.6 | 0.313 | 0.3036 | 0.3 |
| 103 | 18.26 | 14.5 | 0.375 | 0.2714 | 0.5 |
| 104 | 18.43 | 14.3 | 0.301 | 0.2987 | 0.3 |
| 105 | 18.60 | 14.1 | 0.414 | 0.2884 | 0.5 |
| 106 | 18.90 | 13.8 | 0.301 | 0.2888 | 0.3 |
| 107 | 19.08 | 13.7 | 0.231 | 0.3142 | 0.2 |
| 108 | 19.28 | 13.5 | 0.363 | 0.3233 | 0.3 |
| 109 | 19.45 | 13.3 | 0.194 | 0.3039 | 0.1 |
| 110 | 19.60 | 13.2 | 0.137 | 0.2766 | 0.1 |
| 111 | 19.69 | 13.1 | 0.161 | 0.2780 | 0.1 |
| 112 | 19.84 | 12.9 | 0.068 | 0.4388 | 0.0 |
| 113 | 20.15 | 12.6 | 0.267 | 0.1787 | 0.4 |
| 114 | 20.49 | 12.3 | 0.157 | 0.2996 | 0.1 |
| 115 | 20.71 | 12.1 | 0.101 | 0.4233 | 0.0 |
| 116 | 21.14 | 11.7 | 0.368 | 0.2506 | 0.5 |
| 117 | 21.35 | 11.5 | 0.151 | 0.3572 | 0.1 |
| 118 | 21.49 | 11.4 | 0.137 | 0.3333 | 0.0 |
| 119 | 21.94 | 11.0 | 0.330 | 0.2245 | 0.3 |
| 120 | 22.36 | 10.7 | 0.134 | 0.3255 | 0.0 |

The heat capacity comes to 2.62 MJ/(m³ K), and the last column to 1.30 W/(m K). The mean mode moves at 0.46 km/s and has a width of 0.19 THz, against a mean spacing between branches of 22.39/120 = 0.19 THz. Weighted by the particle conductivity, the median speed is 2.30 km/s, the median lifetime 17 ps and the median mean free path 41 nm.

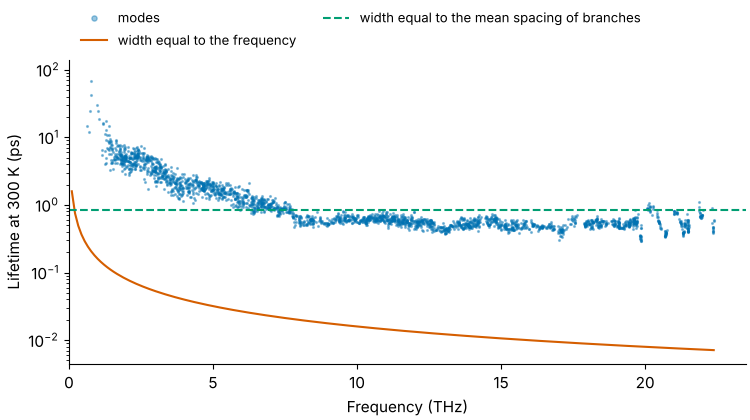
The lifetimes at 300 K of 2,500 modes of F2, picked at random from the mesh's distinct wave vectors. Modes below the dashed line overlap their neighbours, as do some above it where branches crowd. Below the solid line a mode would hardly oscillate, and none of those drawn lies there.

#### The conductivity

Conductivities are in W/(m K). x, y and z are the Cartesian axes in which the conventional cell's unit vectors are a = (1.000, 0.002, 0.000), b = (−0.301, 0.954, −0.005), c = (−0.210, −0.135, 0.968).

| T (K) | xx | yy | zz | yz | xz | xy | Mean as particles | Mean between branches | Mean in total | Width ÷ frequency, capped at 100%, mean by heat capacity |
| --- | --- | --- | --- | --- | --- | --- | --- | --- | --- | --- |
| 50 | 16.952 | 9.896 | 11.475 | −1.606 | 2.872 | 0.507 | 12.758 | 0.017 | 12.774 | 0.2% |
| 100 | 6.270 | 3.827 | 4.336 | −0.573 | 1.005 | 0.213 | 4.712 | 0.099 | 4.811 | 0.5% |
| 150 | 3.944 | 2.487 | 2.774 | −0.372 | 0.608 | 0.129 | 2.856 | 0.213 | 3.068 | 0.9% |
| 200 | 2.989 | 1.943 | 2.141 | −0.293 | 0.441 | 0.093 | 2.043 | 0.315 | 2.358 | 1.3% |
| 300 | 2.174 | 1.491 | 1.610 | −0.223 | 0.296 | 0.061 | 1.303 | 0.456 | 1.758 | 2.1% |
| 400 | 1.812 | 1.297 | 1.380 | −0.190 | 0.233 | 0.047 | 0.959 | 0.538 | 1.496 | 2.8% |
| 500 | 1.604 | 1.189 | 1.249 | −0.168 | 0.198 | 0.039 | 0.760 | 0.588 | 1.347 | 3.4% |
| 600 | 1.466 | 1.119 | 1.163 | −0.153 | 0.174 | 0.034 | 0.630 | 0.620 | 1.250 | 4.1% |
| 750 | 1.327 | 1.049 | 1.077 | −0.136 | 0.151 | 0.031 | 0.502 | 0.650 | 1.151 | 5.2% |
| 900 | 1.231 | 1.002 | 1.018 | −0.123 | 0.136 | 0.029 | 0.417 | 0.667 | 1.084 | 6.2% |

At 300 K the principal values are 1.26, 1.72 and 2.30, and the terms between branches give 26% of the mean. From 300 to 600 K the mean goes as T to the power −0.49, where particles with a classical heat capacity would give −1. The value at 50 K hangs on few modes, and is the least sure.

With the heat capacity C, the mean conductivity gives the diffusivity κ/C, which sets how fast a change of temperature spreads, and the effusivity √(κC), which sets how much heat a surface takes up.

| T (K) | κ (W/(m K)) | C (MJ/(m³ K)) | Diffusivity (mm²/s) | Effusivity (W √s/(m² K)) |
| --- | --- | --- | --- | --- |
| 100 | 4.81 | 1.17 | 4.13 | 2370 |
| 300 | 1.76 | 2.62 | 0.671 | 2150 |
| 600 | 1.25 | 3.14 | 0.398 | 1980 |

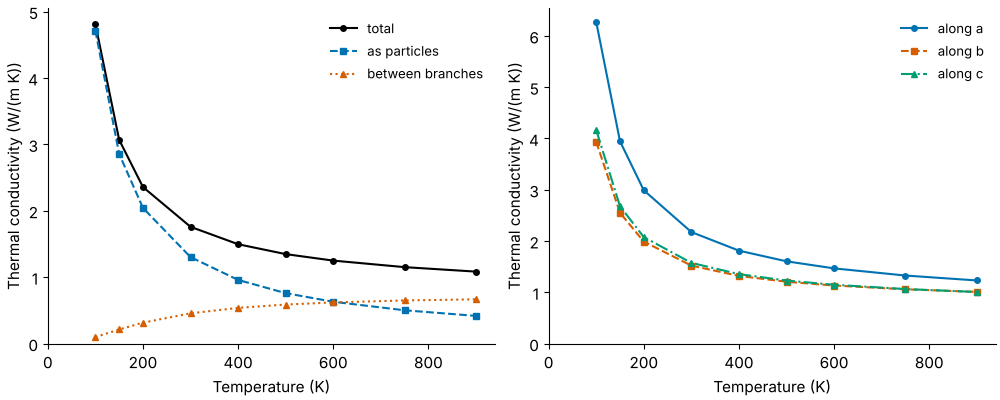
The lattice's thermal conductivity of F2, from the first run (on a mesh, with Lorentzian lines), as the mean over directions with its two parts (left), and in total along the conventional cell's axes (right).

#### Which phonons carry it

| Frequency (THz) | Particle conductivity at 300 K (mW/(m K)) |
| --- | --- |
| 0.00 to 1.12 | 575.0 |
| 1.12 to 2.24 | 464.9 |
| 2.24 to 3.36 | 77.6 |
| 3.36 to 4.48 | 50.1 |
| 4.48 to 5.60 | 38.2 |
| 5.60 to 6.72 | 20.6 |
| 6.72 to 7.84 | 9.2 |
| 7.84 to 8.96 | 10.4 |
| 8.96 to 10.08 | 12.4 |
| 10.08 to 11.20 | 11.0 |
| 11.20 to 12.32 | 10.0 |
| 12.32 to 13.44 | 5.8 |
| 13.44 to 14.56 | 5.4 |
| 14.56 to 15.68 | 4.9 |
| 15.68 to 16.80 | 2.0 |
| 16.80 to 17.92 | 0.8 |
| 17.92 to 19.04 | 1.9 |
| 19.04 to 20.16 | 0.9 |
| 20.16 to 21.28 | 0.9 |
| 21.28 to 22.40 | 0.5 |

| Mean free path up to (nm) | Share of the particle conductivity |
| --- | --- |
| 0.24 | 0.8% |
| 0.48 | 3.9% |
| 0.96 | 8.4% |
| 1.9 | 15.8% |
| 3.9 | 22.9% |
| 7.7 | 27.6% |
| 15 | 34.1% |
| 31 | 42.5% |
| 62 | 61.4% |
| 124 | 84.3% |

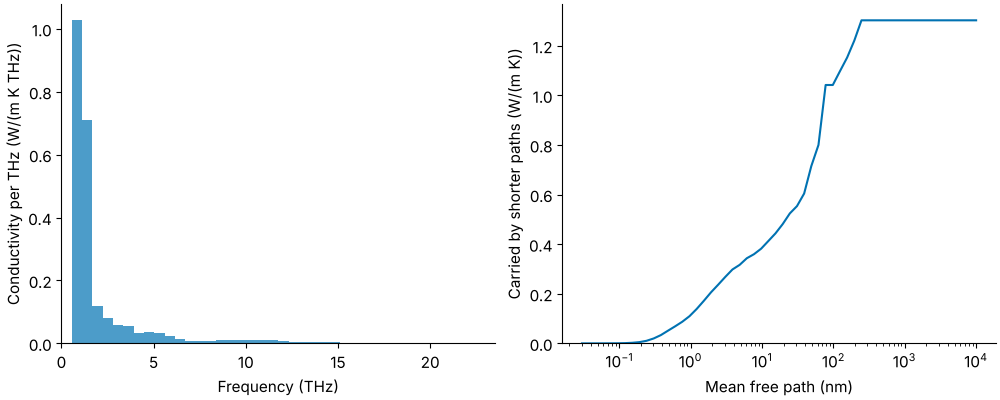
Which phonons of F2 carry the particle part of the conductivity at 300 K, by frequency (left) and accumulated over mean free path (right). Half of it comes from under 1.2 THz, and half from paths shorter than 41 nm.

Walls a distance L apart add a rate of about v/L to each mode. This is the mean conductivity with them, taking the terms between branches as unchanged, beside that of an isotopically pure crystal.

| T (K) | Large crystal | L = 10 nm | L = 30 nm | L = 100 nm | L = 1,000 nm | No isotopes |
| --- | --- | --- | --- | --- | --- | --- |
| 100 | 4.81 | 0.827 | 1.35 | 2.15 | 3.94 | 4.83 |
| 300 | 1.76 | 0.920 | 1.13 | 1.38 | 1.69 | 1.76 |
| 600 | 1.25 | 0.918 | 1.03 | 1.14 | 1.23 | 1.25 |

#### Convergence

At 300 K, as means over directions in W/(m K):

| Run | Wave vectors | Range of the constants (Å) | As particles | Between branches | Total |
| --- | --- | --- | --- | --- | --- |
| Main | 120 | 4.95 | 1.303 | 0.456 | 1.758 |
| Coarser mesh | 48 | 4.95 | 1.043 | 0.454 | 1.497 |
| Coarser mesh and shorter range | 48 | 4.06 | 1.051 | 0.451 | 1.502 |

The bar below also uses the test against r²SCAN+rVV10 that was made for the thermal expansion, in which the potential's harmonic forces were 1.01 times DFT's, and its anharmonic ones 0.99 times.

The runs' differences give an error bar on the mean at 300 K. Where the finer mesh gives more, what a mesh misses is taken to go as its spacing. The particle part goes as the harmonic constants to the power 3.5, over the square of the cubic ones, and the coherence roughly as the root of the harmonic ones. Scaling each set to match DFT's forces gives the last two rows.

| Source | Arithmetic | Change (W/(m K)) |
| --- | --- | --- |
| Mesh, carried on to an endless one | (1.758 − 1.497)/(∛(120/48) − 1) | 0.731 |
| Range of the constants | 1.502 − 1.497 | 0.005 |
| The potential against DFT, in the particle part | 1.303 × (0.99²/1.01^3.5 − 1) | −0.070 |
| The potential against DFT, in the coherence | 0.456 × (1/√1.01 − 1) | −0.002 |

The root of the sum of their squares is 0.734 W/(m K).

A finite mesh misses the longest sound waves, and relaxation times treat collisions that keep the crystal momentum as if they resisted the flow. Both tend to make the value too low, and leaving out four-phonon scattering and defects makes it too high.

### The polymorph's values

At 300 K the mean is 1.8 ± 0.7 W/(m K). That bar is the mean's alone, and covers the mesh and the range of the third-order constants, and the potential's difference from DFT. It doesn't cover the harmonic supercell's size, four-phonon scattering, the shift of frequencies with temperature or defects, which may matter more.

At 300 K F2 conducts 2.17, 1.52 and 1.57 W/(m K) along its conventional axes a, b and c. Half of its particle part comes from mean free paths under 41 nm, and grains of 30 nm would bring the mean down to 1.13 W/(m K).

In F2 a coarser mesh changes the value at 300 K by −15%, so it isn't converged to better than that. This is the lattice's part alone. If it is a metal, as in the DFT that relaxed it, the electrons carry heat too and scatter the phonons, and both are left out. The potential has no spins, so magnetic order, its heat capacity and its coupling to the lattice are left out. No separate long-range electric term is added to the phonons, so the splitting of longitudinal from transverse optical modes is missing at Γ and rough near it. The values are for a perfect crystal, and assume that the phase survives at each temperature.



## Powder patterns and thermal motion of polymorph F2

DFT here is VASP in r²SCAN+rVV10.

The phonons here are calculated in the learned interatomic potential that was used for the structure search.

A powder pattern is how a laboratory would recognise the phase. The lines' places follow from the cell by Bragg's law, λ = 2d sin θ, and their strengths from the structure factor F = Σ f·exp(−2π² g·U·g)·exp(2πi g·r), summed over the atoms. Here g is the reciprocal vector of length 1/d, r an atom's place, U its tensor of mean square displacements, and f its scattering strength. For X-rays f starts at the atomic number and falls with sin θ/λ, and for neutrons it's a fixed length, which doesn't grow with the atomic number. Both come from standard tables for neutral, natural atoms. The wavelength is set to λ = 1.5406 Å (copper Kα₁) throughout.

Polymorph F2's values are those of ordering F2-1 (P1, 40 atoms) alone. It stands for 99% of the weight at 300 K, which is its own and that of any other orderings that weren't calculated and are assigned to it. It is periodic, so disorder among the sites isn't included.

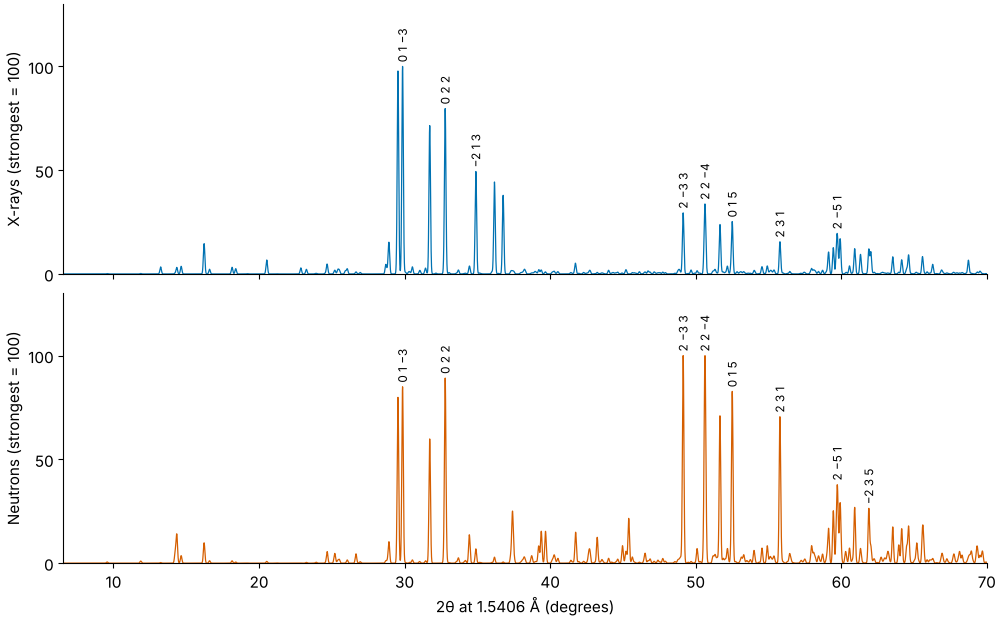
The calculated powder pattern of F2, for X-rays (top) and neutrons (bottom). Lines are given a full width of 0.12°, and some strong peaks are labelled, in the conventional cell of F2, by the reflection that adds the most at their top.

### Polymorph F2

DFT's static cell, in P1, has a = 7.202, b = 7.843 and c = 9.501 Å, with α = 93.5°, β = 102.1° and γ = 107.6°. The thermal strain comes from the learned potential's phonons in twelve strained cells. To first order it is the elastic compliance times Σ E·γ/V, where E is a mode's energy with its zero-point part, γ its Grüneisen tensor and V the volume. At 300 K that gives 0.35%, 0.55% and 0.42% along a, b and c. The cell then has a = 7.228, b = 7.887 and c = 9.541 Å, with α = 93.4°, β = 102.2° and γ = 107.7°, which is 1.2% larger in volume. The fractional coordinates are left as DFT's.

#### Thermal motion

An atom of mass m has U = Σ E·e·e*/(m·ω²), averaged over the mesh's wave vectors and summed over the branches, where E is a mode's energy with its zero-point part and e the atom's part of its eigenvector. These come from the learned potential's harmonic phonons, on a mesh of 8×8×6. A finite mesh misses a little of the longest waves' motion. At 300 K the distinct sites have the following, in Å², with B = 8π²U for the mean.

| Element and Wyckoff letter | x | y | z | Least U | Middle | Greatest | Mean U | B |
| --- | --- | --- | --- | --- | --- | --- | --- | --- |
| O a | 0.9127 | 0.4858 | 0.3615 | 0.0040 | 0.0059 | 0.0099 | 0.0066 | 0.52 |
| O a | 0.0885 | 0.6747 | 0.1687 | 0.0045 | 0.0050 | 0.0076 | 0.0057 | 0.45 |
| O a | 0.0974 | 0.5129 | 0.6391 | 0.0041 | 0.0083 | 0.0116 | 0.0080 | 0.63 |
| O a | 0.8172 | 0.6157 | 0.9136 | 0.0031 | 0.0061 | 0.0111 | 0.0067 | 0.53 |
| O a | 0.9415 | 0.2914 | 0.8229 | 0.0040 | 0.0066 | 0.0130 | 0.0079 | 0.62 |
| O a | 0.6959 | 0.5326 | 0.6097 | 0.0041 | 0.0055 | 0.0071 | 0.0056 | 0.44 |
| O a | 0.5339 | 0.3456 | 0.2326 | 0.0032 | 0.0056 | 0.0071 | 0.0053 | 0.42 |
| O a | 0.7613 | 0.3162 | 0.0461 | 0.0036 | 0.0049 | 0.0071 | 0.0052 | 0.41 |
| O a | 0.3253 | 0.4648 | 0.3866 | 0.0039 | 0.0054 | 0.0063 | 0.0052 | 0.41 |
| O a | 0.1781 | 0.3470 | 0.0696 | 0.0030 | 0.0053 | 0.0067 | 0.0050 | 0.39 |
| O a | 0.2467 | 0.6802 | 0.9543 | 0.0037 | 0.0048 | 0.0065 | 0.0050 | 0.40 |
| O a | 0.4796 | 0.6420 | 0.7659 | 0.0034 | 0.0053 | 0.0069 | 0.0052 | 0.41 |
| O a | 0.3356 | 0.2440 | 0.8570 | 0.0049 | 0.0064 | 0.0091 | 0.0068 | 0.54 |
| O a | 0.5805 | 0.1928 | 0.6636 | 0.0047 | 0.0052 | 0.0068 | 0.0056 | 0.44 |
| O a | 0.5866 | 0.0033 | 0.1245 | 0.0039 | 0.0057 | 0.0079 | 0.0058 | 0.46 |
| O a | 0.3127 | 0.1055 | 0.4065 | 0.0030 | 0.0057 | 0.0103 | 0.0064 | 0.50 |
| O a | 0.4249 | 0.8087 | 0.3295 | 0.0042 | 0.0051 | 0.0080 | 0.0058 | 0.46 |
| O a | 0.1855 | 0.0243 | 0.0922 | 0.0040 | 0.0049 | 0.0065 | 0.0051 | 0.41 |
| O a | 0.0542 | 0.8821 | 0.7541 | 0.0036 | 0.0063 | 0.0090 | 0.0063 | 0.50 |
| O a | 0.2656 | 0.8146 | 0.5445 | 0.0035 | 0.0050 | 0.0073 | 0.0053 | 0.41 |
| O a | 0.8302 | 0.9655 | 0.9058 | 0.0045 | 0.0049 | 0.0064 | 0.0052 | 0.41 |
| O a | 0.7003 | 0.8903 | 0.5959 | 0.0032 | 0.0058 | 0.0112 | 0.0067 | 0.53 |
| O a | 0.7497 | 0.1819 | 0.4557 | 0.0034 | 0.0046 | 0.0069 | 0.0050 | 0.39 |
| O a | 0.9764 | 0.1414 | 0.2684 | 0.0032 | 0.0058 | 0.0074 | 0.0055 | 0.43 |
| Ga a | 0.8396 | 0.3605 | 0.6390 | 0.0035 | 0.0040 | 0.0052 | 0.0043 | 0.34 |
| Ga a | 0.1753 | 0.6271 | 0.3677 | 0.0036 | 0.0039 | 0.0052 | 0.0042 | 0.33 |
| Ga a | 0.0901 | 0.1317 | 0.9054 | 0.0036 | 0.0049 | 0.0083 | 0.0056 | 0.44 |
| Ga a | 0.3298 | 0.8569 | 0.1351 | 0.0036 | 0.0038 | 0.0041 | 0.0038 | 0.30 |
| Ir a | 0.7564 | 0.2451 | 0.2475 | 0.0022 | 0.0027 | 0.0030 | 0.0026 | 0.21 |
| Ir a | 0.0014 | 0.4881 | 0.9930 | 0.0022 | 0.0026 | 0.0036 | 0.0028 | 0.22 |
| Ir a | 0.2553 | 0.2410 | 0.2471 | 0.0020 | 0.0026 | 0.0028 | 0.0025 | 0.20 |
| Ir a | 0.2646 | 0.7558 | 0.7525 | 0.0025 | 0.0027 | 0.0036 | 0.0029 | 0.23 |
| Ir a | 0.5065 | 0.0006 | 0.4992 | 0.0022 | 0.0024 | 0.0033 | 0.0026 | 0.21 |
| Ir a | 0.7659 | 0.7530 | 0.7555 | 0.0022 | 0.0027 | 0.0031 | 0.0026 | 0.21 |
| Pb a | 0.8607 | 0.8598 | 0.1250 | 0.0048 | 0.0056 | 0.0070 | 0.0058 | 0.46 |
| Pb a | 0.4958 | 0.4944 | 0.0051 | 0.0047 | 0.0064 | 0.0084 | 0.0065 | 0.51 |
| Pb a | 0.5537 | 0.0702 | 0.8765 | 0.0041 | 0.0045 | 0.0057 | 0.0048 | 0.38 |
| Pb a | 0.3447 | 0.3699 | 0.6222 | 0.0047 | 0.0057 | 0.0093 | 0.0066 | 0.52 |
| Pb a | 0.6695 | 0.6221 | 0.3861 | 0.0050 | 0.0054 | 0.0075 | 0.0060 | 0.47 |
| Pb a | 0.0097 | 0.0037 | 0.5145 | 0.0070 | 0.0109 | 0.0124 | 0.0101 | 0.80 |

| T (K) | Mean U of O | Mean U of Ga | Mean U of Ir | Mean U of Pb |
| --- | --- | --- | --- | --- |
| 0 | 0.0028 | 0.0013 | 0.0006 | 0.0010 |
| 100 | 0.0033 | 0.0019 | 0.0011 | 0.0024 |
| 200 | 0.0045 | 0.0031 | 0.0018 | 0.0045 |
| 300 | 0.0059 | 0.0045 | 0.0027 | 0.0066 |
| 400 | 0.0074 | 0.0059 | 0.0035 | 0.0088 |
| 600 | 0.0106 | 0.0087 | 0.0053 | 0.0132 |
| 900 | 0.0156 | 0.0129 | 0.0079 | 0.0197 |

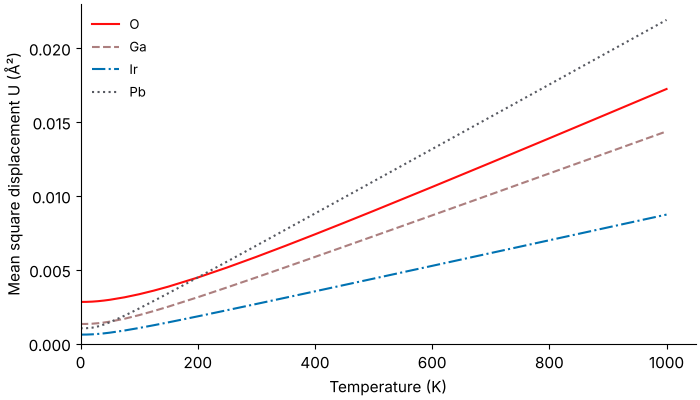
The harmonic mean square displacement along one direction in F2, averaged over directions and over each element's atoms. What remains at 0 K is zero-point motion.

#### The strongest X-ray line, worked through

For 0 1 −3, d = 2.9898 Å, so 2θ = 29.86° and sin θ/λ = 0.1672 per Å. Each element's sum is over its atoms in the calculated cell of 40, and holds their phases and thermal factors.

| Element | f (electrons) | Sum, real part | Imaginary part |
| --- | --- | --- | --- |
| O | 6.18 | 0.443 | −1.386 |
| Ga | 26.11 | −3.705 | 0.993 |
| Ir | 67.73 | −5.960 | 0.003 |
| Pb | 72.19 | −5.779 | 1.025 |

Adding f times each sum gives |F| = 919.5 electrons. The line's strength is |F|² times the number of equivalent reflections, 2, times the Lorentz and polarisation factor (1 + cos²2θ)/(sin²θ·cos θ) = 27.3. Neutrons have the same form without the factor 1 + cos²2θ.

#### Lines

From 2θ = 3.1° to 70°, 196 distinct reflections reach 1% of the strongest for X-rays or for neutrons. These are the 150 strongest. Reflections that overlap are listed apart.

| h k l | d (Å) | 2θ (°) | Equivalents | X-ray F (electrons) | X-ray strength (strongest = 100) | Neutron F (fm) | Neutron strength (strongest = 100) |
| --- | --- | --- | --- | --- | --- | --- | --- |
| 1 0 0 | 6.6822 | 13.24 | 2 | 73.0 | 3.4 | 3.8 | 0.3 |
| 0 1 −1 | 6.2138 | 14.24 | 2 | 26.4 | 0.4 | 16.8 | 5.1 |
| 1 0 −1 | 6.1676 | 14.35 | 2 | 75.8 | 3.1 | 27.9 | 13.9 |
| 1 −1 0 | 6.0421 | 14.65 | 2 | 84.1 | 3.7 | 14.7 | 3.7 |
| 0 1 1 | 5.4583 | 16.23 | 2 | 186.1 | 14.6 | 26.8 | 10.1 |
| −1 1 1 | 5.3362 | 16.60 | 2 | 74.8 | 2.3 | 9.4 | 1.2 |
| 1 0 1 | 4.8846 | 18.15 | 2 | 97.9 | 3.2 | 10.1 | 1.2 |
| 1 −1 1 | 4.8182 | 18.40 | 2 | 88.3 | 2.5 | 7.1 | 0.6 |
| 1 1 0 | 4.3253 | 20.52 | 2 | 90.6 | 2.1 | 3.7 | 0.1 |
| 1 1 −1 | 4.3229 | 20.53 | 2 | 94.8 | 2.3 | 8.8 | 0.7 |
| 1 0 −2 | 4.3197 | 20.54 | 2 | 96.1 | 2.4 | 2.8 | 0.1 |
| −1 1 2 | 3.8850 | 22.87 | 2 | 118.4 | 2.9 | 3.0 | 0.1 |
| 1 −2 0 | 3.8224 | 23.25 | 2 | 105.5 | 2.2 | 7.4 | 0.4 |
| 1 1 −2 | 3.6042 | 24.68 | 2 | 145.2 | 3.7 | 29.1 | 5.3 |
| 1 −2 1 | 3.5291 | 25.22 | 2 | 91.1 | 1.4 | 25.0 | 3.7 |
| 2 −1 0 | 3.5018 | 25.41 | 2 | 103.2 | 1.8 | 10.2 | 0.6 |
| 1 −1 2 | 3.4885 | 25.51 | 2 | 103.4 | 1.8 | 17.4 | 1.8 |
| 2 0 −1 | 3.4167 | 26.06 | 2 | 125.2 | 2.5 | 16.8 | 1.6 |
| 2 0 0 | 3.3411 | 26.66 | 2 | 81.6 | 1.0 | 29.4 | 4.6 |
| 0 2 −2 | 3.1069 | 28.71 | 2 | 185.8 | 4.4 | 15.5 | 1.1 |
| 2 −1 1 | 3.0854 | 28.91 | 2 | 211.0 | 5.6 | 22.6 | 2.3 |
| 2 0 −2 | 3.0838 | 28.93 | 2 | 263.5 | 8.8 | 41.0 | 7.7 |
| 2 −2 0 | 3.0210 | 29.54 | 2 | 899.0 | 97.8 | 136.5 | 82.1 |
| 0 1 −3 | 2.9898 | 29.86 | 2 | 919.5 | 100.0 | 142.2 | 87.3 |
| 1 2 −1 | 2.9262 | 30.53 | 2 | 125.3 | 1.8 | 13.5 | 0.7 |
| 2 0 1 | 2.9247 | 30.54 | 2 | 122.7 | 1.7 | 14.5 | 0.9 |
| 1 1 2 | 2.8448 | 31.42 | 2 | 136.1 | 2.0 | 12.2 | 0.6 |
| 2 1 −1 | 2.8181 | 31.73 | 2 | 829.8 | 71.5 | 126.4 | 61.5 |
| 2 1 0 | 2.7352 | 32.71 | 2 | 127.7 | 1.6 | 24.8 | 2.2 |
| 0 2 2 | 2.7292 | 32.79 | 2 | 904.7 | 79.1 | 157.6 | 89.9 |
| 0 1 3 | 2.7230 | 32.87 | 2 | 28.4 | 0.1 | 28.7 | 3.0 |
| 2 1 −2 | 2.6577 | 33.70 | 2 | 144.6 | 1.9 | 27.6 | 2.6 |
| 1 2 1 | 2.6016 | 34.45 | 2 | 180.2 | 2.8 | 63.3 | 13.2 |
| −2 1 3 | 2.5690 | 34.90 | 2 | 758.6 | 48.6 | 46.3 | 6.9 |
| 0 3 −1 | 2.4811 | 36.17 | 2 | 752.1 | 44.1 | 30.3 | 2.8 |
| 2 0 2 | 2.4423 | 36.77 | 2 | 709.3 | 37.9 | 14.0 | 0.6 |
| 2 −2 2 | 2.4091 | 37.30 | 2 | 97.6 | 0.7 | 31.3 | 2.8 |
| −1 2 3 | 2.4018 | 37.41 | 2 | 120.0 | 1.0 | 92.8 | 24.5 |
| 1 −2 3 | 2.3958 | 37.51 | 2 | 118.7 | 1.0 | 34.2 | 3.3 |
| 3 −1 0 | 2.3538 | 38.20 | 2 | 133.3 | 1.2 | 25.4 | 1.8 |
| 0 3 1 | 2.3222 | 38.75 | 2 | 42.7 | 0.1 | 30.8 | 2.5 |
| 2 −3 1 | 2.2974 | 39.18 | 2 | 37.3 | 0.1 | 25.6 | 1.7 |
| 3 0 −1 | 2.2952 | 39.22 | 2 | 174.5 | 2.0 | 52.2 | 7.1 |
| −3 2 1 | 2.2856 | 39.39 | 2 | 163.0 | 1.7 | 77.7 | 15.6 |
| 1 1 −4 | 2.2695 | 39.68 | 2 | 106.9 | 0.7 | 77.6 | 15.4 |
| −1 3 2 | 2.2375 | 40.27 | 2 | 139.2 | 1.2 | 38.1 | 3.6 |
| 2 2 −1 | 2.2237 | 40.53 | 2 | 129.9 | 1.0 | 30.5 | 2.3 |
| 2 2 0 | 2.1627 | 41.73 | 2 | 283.9 | 4.6 | 45.0 | 4.7 |
| 2 2 −2 | 2.1614 | 41.76 | 2 | 103.3 | 0.6 | 65.8 | 10.1 |
| 3 −2 1 | 2.1178 | 42.66 | 2 | 107.7 | 0.6 | 44.2 | 4.4 |
| 1 3 0 | 2.1142 | 42.74 | 2 | 169.8 | 1.6 | 47.3 | 5.0 |
| 0 2 −4 | 2.0910 | 43.23 | 2 | 96.6 | 0.5 | 75.6 | 12.5 |
| 3 0 1 | 2.0554 | 44.02 | 2 | 147.5 | 1.1 | 29.3 | 1.8 |
| 2 1 −4 | 2.0281 | 44.64 | 2 | 130.6 | 0.8 | 27.3 | 1.5 |
| 3 −3 0 | 2.0140 | 44.97 | 2 | 17.4 | 0.0 | 64.2 | 8.4 |
| 2 2 1 | 2.0048 | 45.19 | 2 | 172.2 | 1.4 | 42.8 | 3.7 |
| 2 2 −3 | 2.0029 | 45.24 | 2 | 134.2 | 0.9 | 36.8 | 2.8 |
| 3 1 −2 | 1.9962 | 45.40 | 2 | 5.3 | 0.0 | 104.9 | 22.2 |
| −3 2 3 | 1.9861 | 45.64 | 2 | 118.3 | 0.7 | 39.0 | 3.0 |
| 1 −4 1 | 1.9504 | 46.53 | 2 | 142.1 | 0.9 | 49.4 | 4.7 |
| 3 −1 2 | 1.9370 | 46.87 | 2 | 128.5 | 0.7 | 31.1 | 1.8 |
| 1 0 −5 | 1.9036 | 47.74 | 2 | 145.4 | 0.9 | 35.3 | 2.3 |
| 0 4 0 | 1.8620 | 48.87 | 2 | 208.6 | 1.7 | 26.3 | 1.2 |
| −3 1 4 | 1.8590 | 48.96 | 2 | 96.9 | 0.4 | 37.2 | 2.4 |
| 2 −3 3 | 1.8526 | 49.14 | 2 | 862.3 | 29.2 | 238.3 | 100.0 |
| 0 1 −5 | 1.8522 | 49.15 | 2 | 34.2 | 0.0 | 38.5 | 2.6 |
| 2 1 3 | 1.8338 | 49.68 | 2 | 219.0 | 1.8 | 20.2 | 0.7 |
| 0 3 3 | 1.8194 | 50.10 | 2 | 203.1 | 1.6 | 65.1 | 7.2 |
| 2 2 2 | 1.8042 | 50.55 | 2 | 110.0 | 0.4 | 41.0 | 2.8 |
| 2 2 −4 | 1.8021 | 50.61 | 2 | 745.2 | 20.4 | 188.0 | 59.2 |
| −4 1 1 | 1.8004 | 50.66 | 2 | 694.1 | 17.7 | 183.2 | 56.2 |
| 1 3 2 | 1.7985 | 50.72 | 2 | 123.5 | 0.6 | 42.1 | 3.0 |
| −4 2 1 | 1.7837 | 51.17 | 2 | 147.1 | 0.8 | 35.3 | 2.1 |
| −4 1 2 | 1.7783 | 51.34 | 2 | 173.1 | 1.1 | 41.8 | 2.9 |
| 1 −3 4 | 1.7731 | 51.50 | 2 | 76.0 | 0.2 | 36.7 | 2.2 |
| −2 4 2 | 1.7678 | 51.67 | 2 | 814.8 | 23.3 | 211.1 | 72.2 |
| 2 3 −2 | 1.7607 | 51.89 | 2 | 164.7 | 0.9 | 38.4 | 2.4 |
| 4 −1 0 | 1.7562 | 52.03 | 2 | 144.1 | 0.7 | 35.8 | 2.0 |
| −4 2 2 | 1.7518 | 52.17 | 2 | 307.1 | 3.2 | 56.0 | 5.0 |
| 4 −2 0 | 1.7509 | 52.20 | 2 | 129.7 | 0.6 | 38.7 | 2.4 |
| 2 1 −5 | 1.7434 | 52.44 | 2 | 265.6 | 2.4 | 53.8 | 4.6 |
| 0 1 5 | 1.7413 | 52.51 | 2 | 826.5 | 23.1 | 226.1 | 80.6 |
| 2 3 0 | 1.7408 | 52.53 | 2 | 177.5 | 1.1 | 40.3 | 2.6 |
| −3 4 1 | 1.7220 | 53.14 | 2 | 79.6 | 0.2 | 39.5 | 2.4 |
| 4 0 −1 | 1.7181 | 53.28 | 2 | 161.5 | 0.9 | 41.7 | 2.7 |
| 2 0 4 | 1.7166 | 53.32 | 2 | 84.1 | 0.2 | 35.4 | 1.9 |
| −4 1 3 | 1.6968 | 54.00 | 2 | 154.6 | 0.8 | 55.7 | 4.7 |
| 2 3 −3 | 1.6808 | 54.55 | 2 | 307.3 | 2.9 | 68.2 | 6.9 |
| 4 0 0 | 1.6706 | 54.92 | 2 | 355.1 | 3.9 | 76.6 | 8.6 |
| −1 2 5 | 1.6659 | 55.08 | 2 | 97.1 | 0.3 | 34.3 | 1.7 |
| 3 2 −3 | 1.6577 | 55.38 | 2 | 175.4 | 0.9 | 34.9 | 1.8 |
| 2 3 1 | 1.6466 | 55.78 | 2 | 721.5 | 15.3 | 224.1 | 71.9 |
| 4 0 −3 | 1.6442 | 55.88 | 2 | 150.6 | 0.7 | 39.7 | 2.3 |
| 3 0 −5 | 1.6286 | 56.45 | 2 | 175.2 | 0.9 | 55.8 | 4.4 |
| 2 2 −5 | 1.6013 | 57.51 | 2 | 132.4 | 0.5 | 35.9 | 1.8 |
| 4 −3 1 | 1.5898 | 57.96 | 2 | 283.3 | 2.2 | 77.3 | 8.1 |
| 0 3 −5 | 1.5864 | 58.10 | 2 | 212.6 | 1.2 | 51.8 | 3.6 |
| 4 0 1 | 1.5786 | 58.41 | 2 | 166.0 | 0.7 | 36.4 | 1.8 |
| −4 1 4 | 1.5775 | 58.46 | 2 | 150.1 | 0.6 | 40.4 | 2.2 |
| 4 1 −1 | 1.5712 | 58.72 | 2 | 171.1 | 0.8 | 42.1 | 2.3 |
| 4 1 −2 | 1.5711 | 58.72 | 2 | 169.6 | 0.8 | 37.2 | 1.8 |
| 2 3 −4 | 1.5640 | 59.01 | 2 | 122.6 | 0.4 | 35.8 | 1.7 |
| −3 2 5 | 1.5631 | 59.05 | 2 | 160.7 | 0.7 | 39.1 | 2.0 |
| −4 3 3 | 1.5612 | 59.13 | 2 | 630.2 | 10.3 | 109.8 | 15.8 |
| 0 4 −4 | 1.5535 | 59.45 | 2 | 702.6 | 12.6 | 135.7 | 23.9 |
| −3 4 3 | 1.5529 | 59.48 | 2 | 35.2 | 0.0 | 40.1 | 2.1 |
| 2 0 −6 | 1.5482 | 59.68 | 2 | 671.3 | 11.4 | 119.4 | 18.4 |
| 2 −5 1 | 1.5465 | 59.75 | 2 | 726.7 | 13.3 | 152.2 | 29.8 |
| 4 −2 2 | 1.5427 | 59.91 | 2 | 625.4 | 9.8 | 120.5 | 18.6 |
| 4 0 −4 | 1.5419 | 59.94 | 2 | 562.0 | 7.9 | 98.3 | 12.4 |
| 0 0 6 | 1.5405 | 60.00 | 2 | 52.2 | 0.1 | 35.4 | 1.6 |
| −1 1 6 | 1.5341 | 60.28 | 2 | 69.4 | 0.1 | 43.9 | 2.4 |
| −2 5 1 | 1.5336 | 60.30 | 2 | 96.1 | 0.2 | 47.1 | 2.8 |
| 4 1 0 | 1.5277 | 60.56 | 2 | 177.0 | 0.8 | 37.7 | 1.8 |
| 4 1 −3 | 1.5275 | 60.57 | 2 | 356.7 | 3.1 | 67.2 | 5.7 |
| 2 −1 5 | 1.5195 | 60.92 | 2 | 703.4 | 12.0 | 147.6 | 27.2 |
| 4 −4 0 | 1.5105 | 61.32 | 2 | 617.2 | 9.1 | 71.8 | 6.4 |
| −2 3 5 | 1.4980 | 61.89 | 2 | 698.6 | 11.4 | 144.5 | 25.5 |
| 3 −1 4 | 1.4971 | 61.93 | 2 | 161.2 | 0.6 | 38.2 | 1.8 |
| 0 2 −6 | 1.4949 | 62.03 | 2 | 670.5 | 10.4 | 81.2 | 8.0 |
| 3 −5 0 | 1.4796 | 62.75 | 2 | 49.8 | 0.1 | 42.8 | 2.2 |
| 2 −4 4 | 1.4709 | 63.16 | 2 | 104.1 | 0.2 | 47.7 | 2.7 |
| 3 −4 3 | 1.4692 | 63.24 | 2 | 30.8 | 0.0 | 49.6 | 2.9 |
| 2 4 −2 | 1.4631 | 63.54 | 2 | 598.9 | 7.9 | 121.6 | 17.4 |
| 1 −1 6 | 1.4546 | 63.95 | 2 | 131.2 | 0.4 | 81.5 | 7.7 |
| 4 1 1 | 1.4506 | 64.15 | 2 | 543.8 | 6.4 | 117.4 | 16.0 |
| −4 1 5 | 1.4437 | 64.49 | 2 | 320.8 | 2.2 | 80.9 | 7.5 |
| 0 5 1 | 1.4411 | 64.62 | 2 | 642.1 | 8.8 | 114.8 | 15.1 |
| 3 2 −5 | 1.4301 | 65.18 | 2 | 30.5 | 0.0 | 67.2 | 5.1 |
| −5 1 2 | 1.4298 | 65.19 | 2 | 62.1 | 0.1 | 59.8 | 4.0 |
| 2 2 4 | 1.4224 | 65.58 | 2 | 603.8 | 7.5 | 103.6 | 12.1 |
| 4 0 −5 | 1.4218 | 65.61 | 2 | 146.9 | 0.4 | 38.1 | 1.6 |
| −3 5 2 | 1.4213 | 65.64 | 2 | 46.4 | 0.0 | 69.2 | 5.4 |
| 2 2 −6 | 1.4207 | 65.67 | 2 | 106.4 | 0.2 | 51.2 | 2.9 |
| 0 5 −3 | 1.4163 | 65.90 | 2 | 224.6 | 1.0 | 38.7 | 1.7 |
| 4 2 −2 | 1.4091 | 66.28 | 2 | 471.9 | 4.5 | 40.4 | 1.8 |
| 4 −1 3 | 1.3978 | 66.88 | 2 | 282.9 | 1.6 | 46.2 | 2.3 |
| 5 −1 0 | 1.3965 | 66.95 | 2 | 130.7 | 0.3 | 51.4 | 2.9 |
| 2 1 5 | 1.3820 | 67.75 | 2 | 98.0 | 0.2 | 53.9 | 3.1 |
| 3 3 1 | 1.3766 | 68.05 | 2 | 58.8 | 0.1 | 40.0 | 1.7 |
| 4 −3 3 | 1.3752 | 68.13 | 2 | 125.8 | 0.3 | 65.4 | 4.5 |
| 1 5 −2 | 1.3722 | 68.30 | 2 | 187.1 | 0.7 | 60.8 | 3.9 |
| 0 4 4 | 1.3646 | 68.73 | 2 | 589.0 | 6.5 | 46.2 | 2.2 |
| 1 5 0 | 1.3631 | 68.82 | 2 | 42.0 | 0.0 | 54.7 | 3.1 |
| 1 4 −5 | 1.3610 | 68.94 | 2 | 14.1 | 0.0 | 69.9 | 5.1 |
| 5 −2 1 | 1.3548 | 69.30 | 2 | 70.3 | 0.1 | 66.4 | 4.6 |
| 2 4 −4 | 1.3537 | 69.37 | 2 | 133.6 | 0.3 | 63.6 | 4.2 |
| −4 5 1 | 1.3508 | 69.53 | 2 | 214.0 | 0.8 | 55.1 | 3.1 |
| 1 −5 4 | 1.3487 | 69.66 | 2 | 65.1 | 0.1 | 48.0 | 2.4 |
| 3 2 3 | 1.3478 | 69.71 | 2 | 77.1 | 0.1 | 64.6 | 4.3 |

### Limits

Texture, absorption, anomalous scattering and diffuse scattering are left out. Each ordering is periodic, so lines that come only from its order would be weaker, broader or absent in a disordered sample. The neutron pattern is the nuclei's alone, with no magnetic lines. Neutrons are strongly absorbed by natural Ir, and that absorption is left out. No separate long-range electric term is added to the phonons, so the splitting of longitudinal from transverse optical modes is missing at Γ and rough near it.

## Local structure and the atoms' vibrations of polymorph F2

The phonons here are calculated in the learned interatomic potential that was used for the structure search.

Total scattering and X-ray absorption fine structure see distances between atoms, blurred by vibration. Neighbours tend to move together, so the blur is less than their separate motions would give. For two atoms joined by the unit vector d, the mean square relative displacement is σ² = d·U₁·d + d·U₂·d − 2⟨(d·u₁)(d·u₂)⟩, where U is an atom's own mean square displacement and the last term is summed over all the phonons with their phases.

Polymorph F2's values are those of ordering F2-1 (P1, 40 atoms) alone. It stands for 99% of the weight at 300 K, which is its own and that of any other orderings that weren't calculated and are assigned to it. It is periodic, so disorder among the sites isn't included.

### Polymorph F2

The phonons are the learned potential's, from a supercell of 3360 atoms and a mesh of 8×8×6 wave vectors. Distances are those of its static structure, with no thermal expansion.

#### Near contacts

Each row is a set of contacts that symmetry makes equal, in the first shell of its two elements. Two elements are listed if their shortest distance is within 1.25 times the larger of their nearest-neighbour distances. A shell ends at the widest gap in their distances that begins within 1.35 times the shortest. σ² is in Å². The last column is the share of the two atoms' separate motion at 300 K that their moving together removes.

| Pair | Length (Å) | In the primitive cell | σ² at 20 K | σ² at 100 K | σ² at 200 K | σ² at 300 K | σ² at 450 K | σ² at 600 K | Correlation |
| --- | --- | --- | --- | --- | --- | --- | --- | --- | --- |
| Ga–O | 1.869 | 1 | 0.0023 | 0.0023 | 0.0026 | 0.0029 | 0.0037 | 0.0045 | 64% |
| Ga–O | 1.881 | 1 | 0.0024 | 0.0024 | 0.0027 | 0.0031 | 0.0039 | 0.0049 | 66% |
| Ga–O | 1.888 | 1 | 0.0024 | 0.0024 | 0.0026 | 0.0030 | 0.0037 | 0.0046 | 62% |
| Ga–O | 1.889 | 1 | 0.0025 | 0.0026 | 0.0028 | 0.0032 | 0.0041 | 0.0051 | 64% |
| Ga–O | 1.890 | 1 | 0.0024 | 0.0025 | 0.0027 | 0.0031 | 0.0039 | 0.0049 | 60% |
| Ga–O | 1.905 | 1 | 0.0024 | 0.0025 | 0.0028 | 0.0033 | 0.0043 | 0.0054 | 60% |
| Ga–O | 1.907 | 1 | 0.0025 | 0.0025 | 0.0028 | 0.0032 | 0.0041 | 0.0051 | 60% |
| Ga–O | 1.911 | 1 | 0.0025 | 0.0026 | 0.0029 | 0.0034 | 0.0044 | 0.0054 | 59% |
| Ga–O | 1.922 | 1 | 0.0026 | 0.0026 | 0.0029 | 0.0034 | 0.0044 | 0.0055 | 59% |
| Ga–O | 1.934 | 1 | 0.0027 | 0.0028 | 0.0031 | 0.0037 | 0.0048 | 0.0061 | 56% |
| Ga–O | 1.945 | 1 | 0.0027 | 0.0029 | 0.0033 | 0.0041 | 0.0053 | 0.0068 | 56% |
| Ga–O | 1.963 | 1 | 0.0029 | 0.0031 | 0.0037 | 0.0045 | 0.0060 | 0.0077 | 59% |
| Ga–O | 1.978 | 1 | 0.0029 | 0.0030 | 0.0036 | 0.0043 | 0.0057 | 0.0073 | 51% |
| Ga–O | 1.985 | 1 | 0.0030 | 0.0031 | 0.0037 | 0.0045 | 0.0060 | 0.0076 | 48% |
| Ga–O | 1.990 | 1 | 0.0031 | 0.0032 | 0.0039 | 0.0048 | 0.0064 | 0.0082 | 49% |
| Ga–O | 1.994 | 1 | 0.0031 | 0.0032 | 0.0038 | 0.0046 | 0.0062 | 0.0079 | 47% |
| Ga–O | 2.027 | 1 | 0.0034 | 0.0036 | 0.0044 | 0.0055 | 0.0075 | 0.0097 | 42% |
| Ga–O | 2.046 | 1 | 0.0038 | 0.0043 | 0.0056 | 0.0074 | 0.0103 | 0.0133 | 46% |
| Ga–O | 2.056 | 1 | 0.0037 | 0.0041 | 0.0052 | 0.0067 | 0.0093 | 0.0121 | 33% |
| Ga–O | 2.093 | 1 | 0.0038 | 0.0042 | 0.0055 | 0.0072 | 0.0100 | 0.0130 | 28% |
| Ga–O | 2.242 | 1 | 0.0062 | 0.0091 | 0.0147 | 0.0209 | 0.0306 | 0.0404 | −24% |
| Ir–O | 1.922 | 1 | 0.0018 | 0.0018 | 0.0019 | 0.0021 | 0.0026 | 0.0031 | 62% |
| Ir–O | 1.946 | 1 | 0.0018 | 0.0019 | 0.0020 | 0.0022 | 0.0027 | 0.0033 | 62% |
| Ir–O | 1.948 | 1 | 0.0019 | 0.0019 | 0.0021 | 0.0023 | 0.0029 | 0.0035 | 60% |
| Ir–O | 1.951 | 1 | 0.0018 | 0.0018 | 0.0020 | 0.0022 | 0.0027 | 0.0033 | 61% |
| Ir–O | 1.961 | 1 | 0.0019 | 0.0020 | 0.0021 | 0.0024 | 0.0029 | 0.0036 | 61% |
| Ir–O | 1.966 | 1 | 0.0018 | 0.0019 | 0.0020 | 0.0022 | 0.0027 | 0.0033 | 63% |
| Ir–O | 1.970 | 1 | 0.0019 | 0.0019 | 0.0021 | 0.0024 | 0.0029 | 0.0036 | 61% |
| Ir–O | 1.971 | 1 | 0.0021 | 0.0021 | 0.0023 | 0.0025 | 0.0032 | 0.0039 | 70% |
| Ir–O | 1.973 | 1 | 0.0020 | 0.0021 | 0.0023 | 0.0026 | 0.0033 | 0.0040 | 55% |
| Ir–O | 1.978 | 1 | 0.0020 | 0.0020 | 0.0022 | 0.0025 | 0.0030 | 0.0037 | 58% |
| Ir–O | 1.978 | 1 | 0.0019 | 0.0020 | 0.0021 | 0.0024 | 0.0030 | 0.0036 | 61% |
| Ir–O | 1.979 | 1 | 0.0021 | 0.0021 | 0.0022 | 0.0025 | 0.0031 | 0.0038 | 66% |
| Ir–O | 1.980 | 1 | 0.0018 | 0.0019 | 0.0020 | 0.0022 | 0.0028 | 0.0034 | 60% |
| Ir–O | 1.985 | 1 | 0.0019 | 0.0019 | 0.0021 | 0.0024 | 0.0029 | 0.0036 | 59% |
| Ir–O | 1.990 | 1 | 0.0020 | 0.0020 | 0.0022 | 0.0024 | 0.0030 | 0.0037 | 70% |
| Ir–O | 1.991 | 1 | 0.0020 | 0.0020 | 0.0022 | 0.0025 | 0.0031 | 0.0038 | 61% |
| Ir–O | 1.995 | 1 | 0.0021 | 0.0021 | 0.0022 | 0.0025 | 0.0031 | 0.0038 | 65% |
| Ir–O | 1.999 | 1 | 0.0022 | 0.0022 | 0.0024 | 0.0027 | 0.0034 | 0.0042 | 70% |
| Ir–O | 2.002 | 1 | 0.0021 | 0.0021 | 0.0022 | 0.0025 | 0.0031 | 0.0038 | 67% |
| Ir–O | 2.006 | 1 | 0.0022 | 0.0023 | 0.0025 | 0.0029 | 0.0036 | 0.0045 | 67% |
| Ir–O | 2.008 | 1 | 0.0020 | 0.0021 | 0.0022 | 0.0026 | 0.0032 | 0.0040 | 60% |
| Ir–O | 2.014 | 1 | 0.0021 | 0.0021 | 0.0023 | 0.0026 | 0.0032 | 0.0039 | 66% |
| Ir–O | 2.022 | 1 | 0.0022 | 0.0023 | 0.0025 | 0.0029 | 0.0037 | 0.0046 | 56% |
| Ir–O | 2.033 | 1 | 0.0021 | 0.0022 | 0.0023 | 0.0026 | 0.0033 | 0.0040 | 64% |
| Ir–O | 2.035 | 1 | 0.0021 | 0.0021 | 0.0023 | 0.0026 | 0.0032 | 0.0040 | 57% |
| Ir–O | 2.036 | 1 | 0.0023 | 0.0023 | 0.0025 | 0.0029 | 0.0038 | 0.0047 | 61% |
| Ir–O | 2.038 | 1 | 0.0022 | 0.0022 | 0.0025 | 0.0029 | 0.0037 | 0.0046 | 54% |
| Ir–O | 2.039 | 1 | 0.0023 | 0.0023 | 0.0025 | 0.0029 | 0.0037 | 0.0046 | 70% |
| Ir–O | 2.040 | 1 | 0.0023 | 0.0023 | 0.0026 | 0.0030 | 0.0038 | 0.0048 | 55% |
| Ir–O | 2.048 | 1 | 0.0021 | 0.0022 | 0.0024 | 0.0028 | 0.0035 | 0.0043 | 56% |
| Ir–O | 2.051 | 1 | 0.0024 | 0.0026 | 0.0030 | 0.0037 | 0.0049 | 0.0062 | 52% |
| Ir–O | 2.052 | 1 | 0.0022 | 0.0023 | 0.0026 | 0.0031 | 0.0039 | 0.0049 | 54% |
| Ir–O | 2.060 | 1 | 0.0023 | 0.0023 | 0.0026 | 0.0030 | 0.0039 | 0.0048 | 54% |
| Ir–O | 2.062 | 1 | 0.0022 | 0.0023 | 0.0026 | 0.0030 | 0.0039 | 0.0049 | 55% |
| Ir–O | 2.074 | 1 | 0.0023 | 0.0023 | 0.0027 | 0.0032 | 0.0041 | 0.0051 | 51% |
| Pb–O | 2.173 | 1 | 0.0027 | 0.0027 | 0.0031 | 0.0038 | 0.0050 | 0.0063 | 68% |
| Pb–O | 2.252 | 1 | 0.0028 | 0.0031 | 0.0037 | 0.0047 | 0.0064 | 0.0082 | 58% |
| Pb–O | 2.257 | 1 | 0.0028 | 0.0030 | 0.0037 | 0.0046 | 0.0062 | 0.0080 | 55% |
| Pb–O | 2.267 | 1 | 0.0029 | 0.0032 | 0.0039 | 0.0049 | 0.0067 | 0.0085 | 59% |
| Pb–O | 2.273 | 1 | 0.0029 | 0.0032 | 0.0041 | 0.0053 | 0.0073 | 0.0094 | 48% |
| Pb–O | 2.284 | 1 | 0.0030 | 0.0034 | 0.0043 | 0.0055 | 0.0076 | 0.0098 | 40% |
| Pb–O | 2.317 | 1 | 0.0035 | 0.0039 | 0.0052 | 0.0068 | 0.0095 | 0.0123 | 39% |
| Pb–O | 2.331 | 1 | 0.0030 | 0.0033 | 0.0043 | 0.0056 | 0.0077 | 0.0099 | 43% |
| Pb–O | 2.339 | 1 | 0.0033 | 0.0037 | 0.0048 | 0.0062 | 0.0086 | 0.0111 | 46% |
| Pb–O | 2.341 | 1 | 0.0034 | 0.0039 | 0.0051 | 0.0067 | 0.0094 | 0.0121 | 43% |
| Pb–O | 2.353 | 1 | 0.0035 | 0.0041 | 0.0057 | 0.0076 | 0.0107 | 0.0139 | 44% |
| Pb–O | 2.370 | 1 | 0.0035 | 0.0040 | 0.0053 | 0.0070 | 0.0097 | 0.0126 | 41% |
| Pb–O | 2.386 | 1 | 0.0037 | 0.0042 | 0.0057 | 0.0076 | 0.0107 | 0.0139 | 34% |
| Pb–O | 2.394 | 1 | 0.0036 | 0.0043 | 0.0059 | 0.0078 | 0.0110 | 0.0144 | 36% |
| Pb–O | 2.397 | 1 | 0.0041 | 0.0049 | 0.0069 | 0.0093 | 0.0133 | 0.0174 | 43% |
| Pb–O | 2.402 | 1 | 0.0038 | 0.0043 | 0.0059 | 0.0079 | 0.0111 | 0.0145 | 31% |
| Pb–O | 2.407 | 1 | 0.0037 | 0.0046 | 0.0065 | 0.0088 | 0.0125 | 0.0163 | 32% |
| Pb–O | 2.438 | 1 | 0.0037 | 0.0044 | 0.0062 | 0.0083 | 0.0117 | 0.0153 | 29% |
| Pb–O | 2.461 | 1 | 0.0041 | 0.0053 | 0.0078 | 0.0108 | 0.0154 | 0.0202 | 25% |
| Pb–O | 2.473 | 1 | 0.0040 | 0.0048 | 0.0068 | 0.0093 | 0.0132 | 0.0172 | 34% |
| Pb–O | 2.476 | 1 | 0.0043 | 0.0055 | 0.0081 | 0.0112 | 0.0160 | 0.0210 | 29% |
| Pb–O | 2.484 | 1 | 0.0039 | 0.0048 | 0.0069 | 0.0093 | 0.0133 | 0.0173 | 31% |
| Pb–O | 2.502 | 1 | 0.0045 | 0.0063 | 0.0098 | 0.0137 | 0.0199 | 0.0262 | 18% |
| Pb–O | 2.516 | 1 | 0.0045 | 0.0054 | 0.0079 | 0.0108 | 0.0155 | 0.0203 | 23% |
| Pb–O | 2.520 | 1 | 0.0038 | 0.0049 | 0.0071 | 0.0097 | 0.0139 | 0.0182 | 25% |
| Pb–O | 2.547 | 1 | 0.0051 | 0.0066 | 0.0100 | 0.0140 | 0.0202 | 0.0266 | 14% |
| Pb–O | 2.551 | 1 | 0.0044 | 0.0056 | 0.0084 | 0.0116 | 0.0167 | 0.0219 | 18% |
| Pb–O | 2.576 | 1 | 0.0039 | 0.0048 | 0.0070 | 0.0095 | 0.0136 | 0.0178 | 21% |
| Pb–O | 2.592 | 1 | 0.0042 | 0.0055 | 0.0083 | 0.0115 | 0.0165 | 0.0217 | 21% |
| Pb–O | 2.608 | 1 | 0.0043 | 0.0056 | 0.0084 | 0.0116 | 0.0166 | 0.0218 | 15% |
| Pb–O | 2.613 | 1 | 0.0044 | 0.0058 | 0.0088 | 0.0122 | 0.0176 | 0.0231 | 18% |
| Pb–O | 2.621 | 1 | 0.0047 | 0.0067 | 0.0106 | 0.0149 | 0.0217 | 0.0285 | 12% |
| Pb–O | 2.641 | 1 | 0.0049 | 0.0075 | 0.0120 | 0.0170 | 0.0247 | 0.0326 | 9% |
| Pb–O | 2.647 | 1 | 0.0053 | 0.0069 | 0.0107 | 0.0150 | 0.0218 | 0.0288 | 7% |
| Pb–O | 2.652 | 1 | 0.0047 | 0.0066 | 0.0102 | 0.0143 | 0.0207 | 0.0273 | 6% |
| Pb–O | 2.657 | 1 | 0.0048 | 0.0064 | 0.0098 | 0.0136 | 0.0197 | 0.0260 | 9% |
| Pb–O | 2.664 | 1 | 0.0050 | 0.0075 | 0.0120 | 0.0170 | 0.0248 | 0.0328 | 11% |
| Ir–Pb | 2.691 | 1 | 0.0011 | 0.0014 | 0.0023 | 0.0032 | 0.0047 | 0.0062 | 57% |

Where a shell is narrow, a measurement sees its thermal σ² and the static variance of its lengths added together. By kind, and split at any gap of over 0.2 Å, these are:

| Pair | Contacts in the primitive cell | Mean length (Å) | Static variance (Å²) | Thermal σ² at 20 K (Å²) | At 300 K | Range of lengths (Å) | Range of σ² at 300 K |
| --- | --- | --- | --- | --- | --- | --- | --- |
| Ga–O | 21 | 1.967 | 0.0076 | 0.0030 | 0.0051 | 1.869 to 2.242 | 0.0029 to 0.0209 |
| Ir–O | 35 | 2.003 | 0.0014 | 0.0021 | 0.0026 | 1.922 to 2.074 | 0.0021 to 0.0037 |
| Pb–O | 37 | 2.454 | 0.0186 | 0.0039 | 0.0096 | 2.173 to 2.664 | 0.0038 to 0.0170 |
| Ir–Pb | 1 | 2.691 | 0.0000 | 0.0011 | 0.0032 | 2.691 to 2.691 | 0.0032 to 0.0032 |

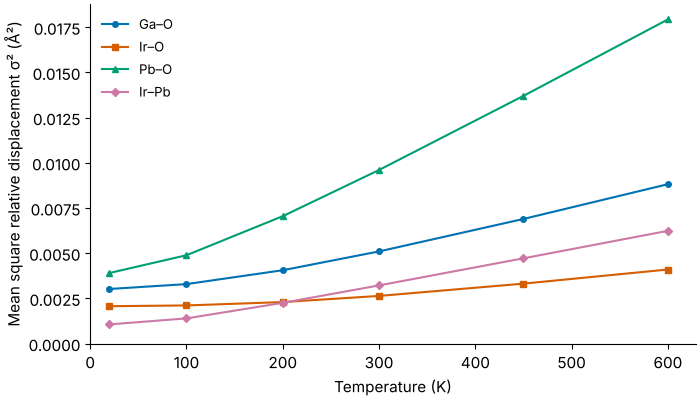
The mean σ² of each kind of near contact in F2. A stiff bond has a small value that rises slowly.

#### Pair distribution

Every pair within 13.5 Å adds a Gaussian of variance σ² at its distance. With ρᵢⱼ(r) the pairs of two elements per Å and per atom, each counted from both of its atoms, ρ the atoms per Å³ and w an element's weight, G(r) = Σ wᵢ·wⱼ·ρᵢⱼ(r)/(⟨w⟩²·r) − 4πr·ρ. Here ρ = 1/12.257. For X-rays w is taken as the atomic number, and for neutrons it is the natural element's scattering length in pymatgen's table. At 300 K, in 1/Å²:

| r (Å) | X-rays | neutrons |
| --- | --- | --- |
| 1.20 | −1.23 | −1.23 |
| 1.30 | −1.33 | −1.33 |
| 1.40 | −1.44 | −1.44 |
| 1.50 | −1.54 | −1.54 |
| 1.60 | −1.64 | −1.64 |
| 1.70 | −1.74 | −1.74 |
| 1.80 | −1.71 | −1.41 |
| 1.90 | −0.39 | 1.87 |
| 2.00 | 1.65 | 5.66 |
| 2.10 | −0.91 | 0.43 |
| 2.20 | −1.68 | −1.25 |
| 2.30 | −1.33 | −0.66 |
| 2.40 | −1.35 | −0.52 |
| 2.50 | −1.54 | −0.28 |
| 2.60 | −1.55 | 0.24 |
| 2.70 | −1.36 | 0.09 |
| 2.80 | −2.42 | −0.97 |
| 2.90 | −2.69 | −1.10 |
| 3.00 | −2.32 | −1.00 |
| 3.10 | −0.74 | −0.70 |
| 3.20 | −0.71 | −1.34 |
| 3.30 | −0.25 | −1.46 |
| 3.40 | 4.80 | 0.43 |
| 3.50 | 9.22 | 2.11 |
| 3.60 | 11.75 | 3.27 |
| 3.70 | 6.96 | 2.23 |
| 3.80 | 2.33 | 1.58 |
| 3.90 | −0.39 | 1.37 |
| 4.00 | −1.63 | 0.82 |
| 4.10 | −2.23 | 0.18 |
| 4.20 | −2.62 | −0.31 |
| 4.30 | −2.63 | −0.11 |
| 4.40 | −2.22 | 0.58 |
| 4.50 | −2.38 | −0.16 |
| 4.60 | −2.68 | −1.71 |
| 4.70 | −2.35 | −2.39 |
| 4.80 | −1.66 | −2.30 |
| 4.90 | −0.91 | −2.02 |
| 5.00 | −0.34 | −1.11 |
| 5.10 | −1.07 | −0.40 |
| 5.20 | −1.26 | 0.49 |
| 5.30 | −1.32 | 1.06 |
| 5.40 | −1.72 | 0.76 |
| 5.50 | −1.94 | 0.17 |
| 5.60 | −0.77 | −0.45 |
| 5.70 | 0.43 | −0.79 |
| 5.80 | 1.92 | −0.13 |
| 5.90 | 0.72 | −0.24 |
| 6.00 | 1.24 | 0.03 |
| 6.10 | 2.66 | 0.76 |
| 6.20 | 4.96 | 1.97 |
| 6.30 | 5.50 | 2.07 |
| 6.40 | 3.22 | 1.27 |
| 6.50 | 0.74 | 0.46 |
| 6.60 | −0.11 | 0.03 |
| 6.70 | −2.35 | −1.17 |
| 6.80 | −2.71 | −1.65 |
| 6.90 | −2.00 | −1.15 |
| 7.00 | −1.68 | −0.40 |
| 7.10 | −0.73 | 0.44 |
| 7.20 | 1.30 | 1.46 |
| 7.30 | −0.51 | 0.40 |
| 7.40 | −0.75 | −0.09 |
| 7.50 | −0.66 | −0.30 |
| 7.60 | 0.04 | 0.00 |
| 7.70 | 0.16 | 0.64 |
| 7.80 | 2.24 | 1.70 |
| 7.90 | 2.08 | 0.91 |
| 8.00 | 1.23 | 0.00 |

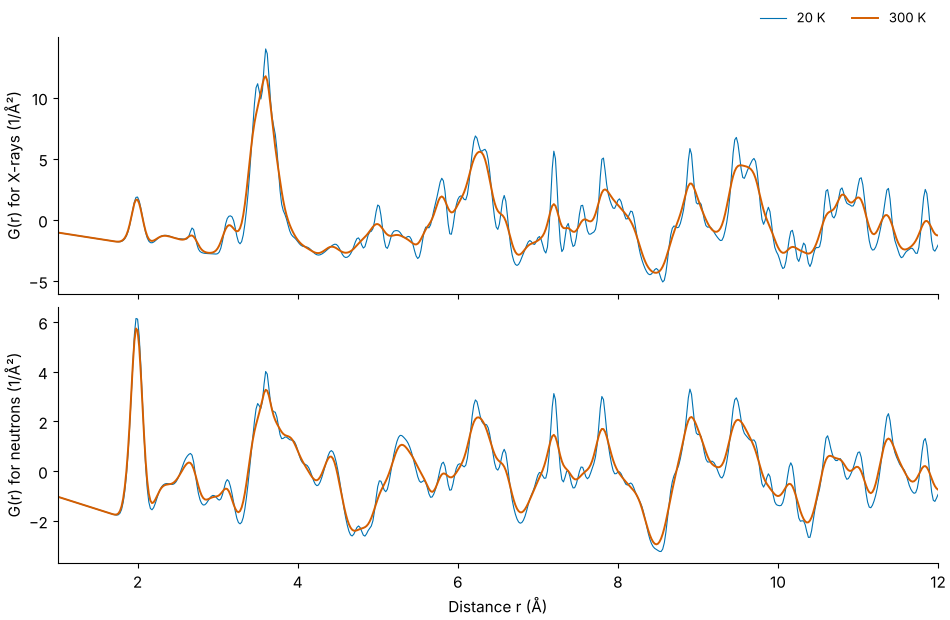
The reduced pair distribution function of F2 at 20 and 300 K, weighted for X-rays and for neutrons. The peaks' widths come from harmonic vibration alone, with no instrument's blur.

#### Kinetic energies and isotopes

An atom's kinetic energy K is half of its share of every mode's energy, and its mean force constant is its mass times its mean square angular frequency. K exceeds the classical 3kT/2 by an amount that, when hot, goes as the force constant over the mass, so among one element's sites the stiffest draws the heavy isotopes most. Modes too soft to count elsewhere are given their classical energy here. For a nominal isotope one unit heavier than the element's mean mass m, whether or not it has one, ln β = (K/kT − 3/2)/(m + 1), to first order in the mass. For the first site below at 300 K that is (53.940/25.852 − 1.5)/(16.00 + 1) = 34.50×10⁻³. Between two phases at equilibrium the difference of their 1000 ln β is the vibrational part of the fractionation, per thousand. In the heaviest elements the nucleus's size matters more.

| Element | Atoms | Nearest neighbour (Å) | K at 20 K (meV) | K at 300 K | K at 600 K | Force constant (N/m) | 1000 ln β at 300 K | At 600 K |
| --- | --- | --- | --- | --- | --- | --- | --- | --- |
| O | 1 | 1.869 | 41.191 | 53.940 | 85.788 | 215 | 34.50 | 9.37 |
| O | 1 | 1.945 | 44.557 | 55.695 | 86.742 | 240 | 38.50 | 10.45 |
| O | 1 | 1.881 | 38.656 | 52.477 | 84.970 | 194 | 31.17 | 8.44 |
| O | 1 | 1.946 | 42.405 | 55.071 | 86.514 | 236 | 37.08 | 10.19 |
| O | 1 | 1.905 | 42.291 | 54.713 | 86.224 | 227 | 36.26 | 9.86 |
| O | 1 | 1.922 | 43.085 | 54.490 | 86.012 | 220 | 35.75 | 9.62 |
| O | 1 | 1.966 | 44.979 | 56.101 | 87.018 | 248 | 39.42 | 10.77 |
| O | 1 | 2.038 | 42.294 | 53.927 | 85.688 | 212 | 34.47 | 9.25 |
| O | 1 | 1.888 | 43.503 | 54.832 | 86.231 | 227 | 36.53 | 9.87 |
| O | 1 | 1.980 | 46.840 | 57.334 | 87.733 | 268 | 42.23 | 11.58 |
| O | 1 | 1.978 | 43.476 | 54.665 | 86.104 | 223 | 36.15 | 9.73 |
| O | 1 | 1.991 | 44.617 | 55.606 | 86.677 | 239 | 38.29 | 10.38 |
| O | 1 | 1.889 | 37.902 | 51.329 | 84.230 | 173 | 28.56 | 7.59 |
| O | 1 | 1.971 | 42.670 | 54.156 | 85.811 | 215 | 34.99 | 9.39 |
| O | 1 | 1.890 | 40.202 | 52.877 | 85.133 | 197 | 32.08 | 8.62 |
| O | 1 | 1.922 | 44.029 | 55.960 | 87.015 | 249 | 39.10 | 10.76 |
| O | 1 | 1.911 | 44.276 | 55.614 | 86.711 | 240 | 38.31 | 10.42 |
| O | 1 | 1.907 | 43.842 | 55.020 | 86.325 | 229 | 36.96 | 9.98 |
| O | 1 | 2.022 | 40.015 | 52.683 | 85.009 | 194 | 31.64 | 8.48 |
| O | 1 | 1.990 | 43.803 | 55.064 | 86.354 | 230 | 37.06 | 10.01 |
| O | 1 | 1.934 | 45.215 | 55.613 | 86.608 | 236 | 38.31 | 10.30 |
| O | 1 | 1.973 | 40.093 | 53.260 | 85.404 | 205 | 32.95 | 8.93 |
| O | 1 | 1.985 | 44.092 | 55.205 | 86.431 | 232 | 37.38 | 10.10 |
| O | 1 | 1.961 | 43.677 | 55.249 | 86.522 | 235 | 37.48 | 10.20 |
| Ga | 1 | 1.881 | 21.329 | 43.267 | 79.883 | 261 | 2.46 | 0.64 |
| Ga | 1 | 1.869 | 21.291 | 43.270 | 79.884 | 261 | 2.46 | 0.64 |
| Ga | 1 | 1.889 | 19.614 | 42.742 | 79.607 | 230 | 2.17 | 0.56 |
| Ga | 1 | 1.890 | 22.304 | 43.639 | 80.077 | 282 | 2.66 | 0.69 |
| Ir | 1 | 1.961 | 18.410 | 42.557 | 79.528 | 611 | 0.76 | 0.20 |
| Ir | 1 | 1.948 | 18.332 | 42.601 | 79.554 | 619 | 0.77 | 0.20 |
| Ir | 1 | 1.951 | 19.488 | 43.037 | 79.792 | 694 | 0.85 | 0.22 |
| Ir | 1 | 1.991 | 16.715 | 41.839 | 79.142 | 490 | 0.61 | 0.16 |
| Ir | 1 | 1.922 | 19.018 | 42.940 | 79.740 | 678 | 0.83 | 0.22 |
| Ir | 1 | 1.946 | 18.968 | 42.838 | 79.682 | 659 | 0.81 | 0.21 |
| Pb | 1 | 2.267 | 9.176 | 39.654 | 77.999 | 146 | 0.16 | 0.04 |
| Pb | 1 | 2.173 | 8.769 | 39.631 | 77.989 | 143 | 0.16 | 0.04 |
| Pb | 1 | 2.273 | 10.392 | 39.888 | 78.118 | 185 | 0.21 | 0.05 |
| Pb | 1 | 2.257 | 9.121 | 39.655 | 77.999 | 146 | 0.16 | 0.04 |
| Pb | 1 | 2.252 | 9.195 | 39.666 | 78.006 | 148 | 0.17 | 0.04 |
| Pb | 1 | 2.407 | 6.656 | 39.223 | 77.780 | 74 | 0.08 | 0.02 |

### Limits

The motion is harmonic, so the peaks are symmetric. These values have no error bar of their own. The potential has no spins, so magnetic order, its heat capacity and its coupling to the lattice are left out. No separate long-range electric term is added to the phonons, so the splitting of longitudinal from transverse optical modes is missing at Γ and rough near it. Neutrons are strongly absorbed by natural Ir, and that absorption is left out.

## Fermi surface and conduction of Ga2Ir3Pb3O12 (F2)

The bands are VASP's, in r²SCAN, with a Hubbard U where the polymorph has one.

The values are those of state F2-1, which stands for 99% of the polymorph at 300 K. The other orderings are left out.

The cell, in Å, is the one relaxed in r²SCAN+rVV10, with 40 atoms. Tensors are in its Cartesian frame.

```
    7.2021     0.0000     0.0000
   -2.3673     7.4777     0.0000
   -1.9875    -1.2302     9.2090
```

The density was found in r²SCAN, in VASP, with plane waves to 500 eV on a 5×5×4 mesh. 2 atoms start with a moment (parallel, which needn't be the lowest order), and on the density's mesh the cell ends with 0.10 μB. The moments are kept fully ordered at every temperature. The levels were then calculated on a 10×10×8 mesh, at 404 distinct points, and BoltzTraP2's Fourier series carried them to a 75×75×55 one. All that took 9281 s on 60 CPUs (AMD EPYC). These are the levels of the 8 bands that come nearest to the Fermi level, in eV from VASP's value of it, at the 120 points where one is nearest.

| k | Band 196↑ | Band 197↑ | Band 198↑ | Band 199↑ | Band 196↓ | Band 197↓ | Band 198↓ | Band 199↓ |
| --- | --- | --- | --- | --- | --- | --- | --- | --- |
| (0.1, 0, 0) | −0.161 | −0.089 | 0.000 | 0.233 | −0.175 | −0.101 | −0.023 | 0.226 |
| (0.3, 0.2, 0.125) | −0.305 | −0.077 | 0.015 | 0.239 | −0.314 | −0.097 | 0.000 | 0.230 |
| (0.4, 0.4, 0.125) | −0.171 | −0.035 | 0.000 | 0.114 | −0.186 | −0.041 | −0.016 | 0.104 |
| (0.4, −0.4, 0.125) | −0.168 | −0.098 | 0.008 | 0.193 | −0.187 | −0.111 | 0.000 | 0.187 |
| (−0.1, −0.3, 0.125) | −0.317 | 0.000 | 0.248 | 0.367 | −0.329 | −0.024 | 0.241 | 0.358 |
| (0.4, 0.1, 0.25) | −0.290 | −0.014 | 0.017 | 0.251 | −0.297 | −0.021 | 0.000 | 0.237 |
| (0.3, 0.3, 0.25) | −0.332 | −0.092 | 0.017 | 0.213 | −0.341 | −0.102 | 0.000 | 0.204 |
| (0.3, 0, 0.375) | −0.213 | 0.025 | 0.092 | 0.362 | −0.218 | 0.000 | 0.086 | 0.349 |
| (0.4, 0, 0.5) | −0.202 | 0.000 | 0.076 | 0.230 | −0.207 | −0.015 | 0.069 | 0.218 |
| (0.4, 0, 0) | −0.296 | −0.140 | 0.001 | 0.230 | −0.304 | −0.158 | −0.012 | 0.218 |
| (0.1, 0.4, 0) | −0.345 | 0.026 | 0.241 | 0.385 | −0.354 | −0.001 | 0.234 | 0.376 |
| (−0.3, 0, 0.125) | −0.273 | −0.187 | 0.020 | 0.233 | −0.280 | −0.201 | −0.001 | 0.225 |
| (0.3, 0.1, 0.125) | −0.364 | −0.074 | 0.001 | 0.272 | −0.374 | −0.098 | −0.010 | 0.262 |
| (−0.2, 0.5, 0.125) | −0.331 | −0.001 | 0.208 | 0.377 | −0.343 | −0.017 | 0.192 | 0.367 |
| (−0.3, −0.2, 0.125) | −0.262 | 0.008 | 0.033 | 0.272 | −0.285 | −0.001 | 0.020 | 0.262 |
| (−0.1, −0.1, 0.125) | −0.201 | 0.023 | 0.092 | 0.227 | −0.217 | 0.001 | 0.082 | 0.220 |
| (0.4, 0, 0.25) | −0.279 | −0.017 | 0.015 | 0.283 | −0.285 | −0.028 | 0.001 | 0.268 |
| (−0.2, 0, 0.25) | −0.189 | 0.001 | 0.097 | 0.230 | −0.196 | −0.022 | 0.082 | 0.222 |
| (−0.2, −0.2, 0.25) | −0.275 | 0.015 | 0.201 | 0.304 | −0.292 | −0.001 | 0.190 | 0.296 |
| (−0.3, −0.1, 0.25) | −0.258 | 0.014 | 0.081 | 0.229 | −0.269 | −0.001 | 0.069 | 0.221 |
| (0.5, −0.4, 0.375) | −0.320 | −0.127 | 0.001 | 0.187 | −0.339 | −0.135 | −0.007 | 0.180 |
| (0.5, −0.2, 0.375) | −0.281 | −0.095 | 0.006 | 0.228 | −0.289 | −0.105 | −0.001 | 0.220 |
| (−0.1, −0.1, 0.375) | −0.198 | −0.001 | 0.251 | 0.370 | −0.205 | −0.024 | 0.237 | 0.360 |
| (0.4, 0.1, 0.5) | −0.220 | −0.001 | 0.044 | 0.259 | −0.225 | −0.008 | 0.029 | 0.249 |
| (0.1, 0.1, 0) | −0.178 | −0.055 | 0.019 | 0.234 | −0.195 | −0.066 | −0.002 | 0.227 |
| (0.2, 0.2, 0) | −0.222 | −0.025 | 0.002 | 0.285 | −0.239 | −0.035 | −0.018 | 0.278 |
| (0.2, 0.3, 0) | −0.259 | −0.002 | 0.097 | 0.323 | −0.272 | −0.026 | 0.089 | 0.315 |
| (−0.2, 0.1, 0.125) | −0.239 | −0.164 | 0.027 | 0.261 | −0.250 | −0.172 | −0.002 | 0.254 |
| (−0.1, 0, 0.25) | −0.173 | 0.002 | 0.147 | 0.257 | −0.179 | −0.025 | 0.136 | 0.246 |
| (0.1, 0.3, 0.25) | −0.247 | −0.096 | 0.026 | 0.312 | −0.255 | −0.107 | 0.002 | 0.306 |
| (0.4, −0.3, 0.25) | −0.303 | −0.074 | −0.002 | 0.214 | −0.322 | −0.085 | −0.012 | 0.209 |
| (0.5, −0.2, 0.25) | −0.304 | −0.106 | −0.002 | 0.232 | −0.315 | −0.117 | −0.009 | 0.223 |
| (0.5, −0.1, 0.25) | −0.258 | −0.085 | 0.002 | 0.231 | −0.264 | −0.098 | −0.004 | 0.218 |
| (−0.3, 0, 0.375) | −0.195 | 0.019 | 0.144 | 0.214 | −0.199 | −0.002 | 0.131 | 0.206 |
| (−0.2, 0, 0.375) | −0.187 | 0.024 | 0.201 | 0.275 | −0.191 | −0.002 | 0.189 | 0.265 |
| (0.5, −0.3, 0.375) | −0.312 | −0.115 | −0.002 | 0.210 | −0.329 | −0.124 | −0.010 | 0.203 |
| (−0.2, 0.1, 0.5) | −0.246 | 0.002 | 0.217 | 0.366 | −0.250 | −0.022 | 0.206 | 0.355 |
| (0.5, 0.3, 0.5) | −0.277 | −0.108 | −0.002 | 0.208 | −0.291 | −0.117 | −0.011 | 0.200 |
| (−0.1, 0.3, 0) | −0.278 | 0.028 | 0.117 | 0.366 | −0.289 | 0.003 | 0.108 | 0.359 |
| (−0.4, 0.1, 0.125) | −0.297 | −0.125 | 0.024 | 0.225 | −0.308 | −0.132 | 0.003 | 0.215 |
| (0.2, 0.3, 0.125) | −0.196 | −0.064 | 0.019 | 0.287 | −0.204 | −0.077 | −0.003 | 0.281 |
| (0, −0.3, 0.125) | −0.290 | 0.003 | 0.243 | 0.379 | −0.302 | −0.021 | 0.236 | 0.370 |
| (0.5, −0.3, 0.125) | −0.247 | −0.110 | 0.003 | 0.214 | −0.260 | −0.126 | −0.003 | 0.207 |
| (0.4, −0.4, 0.25) | −0.262 | −0.081 | −0.003 | 0.154 | −0.282 | −0.090 | −0.012 | 0.148 |
| (0.5, −0.3, 0.25) | −0.294 | −0.126 | 0.003 | 0.216 | −0.312 | −0.136 | −0.005 | 0.209 |
| (−0.1, −0.2, 0.25) | −0.253 | 0.003 | 0.246 | 0.328 | −0.267 | −0.016 | 0.236 | 0.318 |
| (−0.1, −0.1, 0.25) | −0.202 | 0.019 | 0.201 | 0.273 | −0.214 | −0.003 | 0.190 | 0.263 |
| (0.5, 0.5, 0.375) | −0.304 | −0.130 | 0.012 | 0.175 | −0.322 | −0.139 | 0.003 | 0.168 |
| (0.2, 0.1, 0) | −0.184 | −0.144 | 0.004 | 0.247 | −0.205 | −0.154 | −0.015 | 0.239 |
| (0, 0.3, 0) | −0.301 | 0.032 | 0.159 | 0.356 | −0.311 | 0.004 | 0.152 | 0.350 |
| (0.4, 0.5, 0.125) | −0.147 | −0.051 | −0.004 | 0.133 | −0.165 | −0.065 | −0.010 | 0.125 |
| (0.3, −0.3, 0.125) | −0.244 | −0.069 | 0.008 | 0.372 | −0.260 | −0.083 | −0.004 | 0.362 |
| (0.2, −0.1, 0.125) | −0.278 | −0.049 | −0.004 | 0.332 | −0.286 | −0.074 | −0.014 | 0.321 |
| (0.4, 0, 0.375) | −0.232 | 0.010 | 0.044 | 0.266 | −0.237 | −0.004 | 0.036 | 0.253 |
| (−0.1, 0, 0.375) | −0.181 | −0.004 | 0.243 | 0.336 | −0.185 | −0.030 | 0.230 | 0.325 |
| (−0.2, 0.1, 0.375) | −0.234 | 0.004 | 0.157 | 0.289 | −0.238 | −0.021 | 0.146 | 0.278 |
| (−0.3, −0.2, 0.375) | −0.275 | 0.004 | 0.123 | 0.299 | −0.287 | −0.005 | 0.109 | 0.290 |
| (−0.2, −0.2, 0.375) | −0.250 | 0.004 | 0.199 | 0.354 | −0.263 | −0.011 | 0.186 | 0.346 |
| (0.2, 0.1, 0.5) | −0.195 | 0.018 | 0.189 | 0.399 | −0.201 | −0.004 | 0.176 | 0.389 |
| (0.1, 0.5, 0.5) | −0.288 | −0.111 | −0.004 | 0.325 | −0.301 | −0.122 | −0.015 | 0.317 |
| (0.5, 0.5, 0.5) | −0.336 | −0.124 | −0.004 | 0.176 | −0.355 | −0.132 | −0.013 | 0.169 |
| (0, 0.2, 0) | −0.241 | 0.032 | 0.066 | 0.289 | −0.254 | 0.005 | 0.057 | 0.283 |
| (0.2, 0.5, 0) | −0.275 | 0.017 | 0.196 | 0.377 | −0.286 | −0.005 | 0.187 | 0.366 |
| (−0.2, 0, 0.125) | −0.195 | −0.105 | 0.019 | 0.231 | −0.207 | −0.117 | −0.005 | 0.223 |
| (0.1, −0.4, 0.125) | −0.293 | −0.005 | 0.238 | 0.425 | −0.304 | −0.030 | 0.232 | 0.415 |
| (0.4, −0.3, 0.125) | −0.213 | −0.127 | 0.005 | 0.258 | −0.228 | −0.141 | −0.005 | 0.252 |
| (−0.2, −0.2, 0.125) | −0.270 | 0.014 | 0.115 | 0.287 | −0.289 | −0.005 | 0.106 | 0.278 |
| (−0.1, −0.2, 0.125) | −0.257 | 0.017 | 0.174 | 0.286 | −0.272 | −0.005 | 0.166 | 0.278 |
| (0.2, 0.2, 0.25) | −0.229 | −0.094 | 0.005 | 0.309 | −0.240 | −0.102 | −0.021 | 0.301 |
| (0, 0.4, 0.25) | −0.341 | −0.005 | 0.083 | 0.329 | −0.354 | −0.020 | 0.066 | 0.323 |
| (0.4, −0.1, 0.25) | −0.296 | −0.042 | 0.009 | 0.292 | −0.302 | −0.052 | −0.005 | 0.281 |
| (0.2, 0.1, 0.375) | −0.192 | −0.005 | 0.115 | 0.381 | −0.199 | −0.027 | 0.104 | 0.369 |
| (−0.3, 0.3, 0) | −0.216 | −0.107 | 0.017 | 0.346 | −0.229 | −0.115 | −0.006 | 0.336 |
| (−0.2, 0.4, 0) | −0.265 | 0.014 | 0.123 | 0.408 | −0.278 | −0.006 | 0.111 | 0.398 |
| (0.2, 0.2, 0.125) | −0.175 | −0.151 | −0.006 | 0.289 | −0.184 | −0.163 | −0.031 | 0.282 |
| (0.3, 0.1, 0.25) | −0.279 | −0.013 | 0.006 | 0.312 | −0.287 | −0.032 | −0.006 | 0.300 |
| (0.2, 0.3, 0.25) | −0.209 | −0.152 | 0.006 | 0.283 | −0.218 | −0.160 | −0.018 | 0.276 |
| (0.4, −0.2, 0.25) | −0.342 | −0.068 | 0.006 | 0.266 | −0.351 | −0.078 | −0.007 | 0.259 |
| (0.3, 0.1, 0.375) | −0.214 | 0.024 | 0.044 | 0.341 | −0.222 | 0.006 | 0.032 | 0.329 |
| (0.2, 0.4, 0.375) | −0.231 | −0.194 | −0.006 | 0.279 | −0.244 | −0.203 | −0.019 | 0.270 |
| (0.5, 0.4, 0.5) | −0.313 | −0.119 | −0.006 | 0.186 | −0.331 | −0.128 | −0.015 | 0.180 |
| (−0.1, 0.2, 0) | −0.250 | 0.007 | 0.043 | 0.308 | −0.261 | −0.009 | 0.024 | 0.301 |
| (0.3, 0.4, 0) | −0.190 | −0.007 | 0.102 | 0.251 | −0.205 | −0.019 | 0.092 | 0.239 |
| (0.3, 0.5, 0) | −0.195 | −0.007 | 0.100 | 0.300 | −0.210 | −0.017 | 0.084 | 0.290 |
| (0.1, 0.3, 0.125) | −0.287 | 0.007 | 0.037 | 0.321 | −0.295 | −0.014 | 0.021 | 0.315 |
| (−0.1, 0.3, 0.125) | −0.287 | −0.007 | 0.084 | 0.343 | −0.298 | −0.016 | 0.056 | 0.338 |
| (0.1, 0.4, 0.125) | −0.318 | 0.019 | 0.156 | 0.331 | −0.326 | −0.007 | 0.147 | 0.325 |
| (−0.1, 0.5, 0.125) | −0.367 | 0.030 | 0.254 | 0.390 | −0.378 | 0.007 | 0.243 | 0.381 |
| (−0.2, −0.4, 0.125) | −0.337 | −0.007 | 0.246 | 0.374 | −0.349 | −0.025 | 0.237 | 0.360 |
| (−0.2, −0.3, 0.125) | −0.316 | −0.007 | 0.201 | 0.353 | −0.331 | −0.026 | 0.193 | 0.343 |
| (−0.2, −0.1, 0.125) | −0.226 | −0.007 | 0.047 | 0.227 | −0.244 | −0.021 | 0.032 | 0.220 |
| (0.4, 0.2, 0.25) | −0.291 | −0.044 | 0.023 | 0.210 | −0.300 | −0.051 | 0.007 | 0.198 |
| (0.5, −0.4, 0.25) | −0.268 | −0.136 | 0.015 | 0.190 | −0.285 | −0.146 | 0.007 | 0.184 |
| (0.2, 0.3, 0.375) | −0.230 | −0.137 | 0.011 | 0.307 | −0.242 | −0.145 | −0.007 | 0.299 |
| (0.1, 0.4, 0.375) | −0.259 | −0.107 | −0.007 | 0.319 | −0.268 | −0.119 | −0.022 | 0.312 |
| (0.3, −0.1, 0.375) | −0.260 | 0.007 | 0.108 | 0.355 | −0.265 | −0.016 | 0.101 | 0.346 |
| (0.5, 0.2, 0.5) | −0.251 | −0.088 | 0.014 | 0.225 | −0.258 | −0.099 | 0.007 | 0.215 |
| (0, 0, 0) | −0.138 | −0.064 | 0.016 | 0.222 | −0.153 | −0.075 | −0.008 | 0.215 |
| (0, 0.1, 0) | −0.183 | −0.020 | 0.031 | 0.237 | −0.198 | −0.031 | 0.008 | 0.231 |
| (0.2, 0.4, 0) | −0.275 | 0.008 | 0.193 | 0.331 | −0.285 | −0.016 | 0.186 | 0.321 |
| (−0.3, 0.1, 0.125) | −0.317 | −0.185 | 0.008 | 0.260 | −0.329 | −0.189 | −0.021 | 0.252 |
| (0, 0.5, 0.125) | −0.365 | 0.034 | 0.271 | 0.380 | −0.376 | 0.008 | 0.264 | 0.371 |
| (−0.3, −0.3, 0.125) | −0.277 | −0.008 | 0.112 | 0.308 | −0.297 | −0.018 | 0.102 | 0.294 |
| (0.3, 0.2, 0.25) | −0.340 | −0.049 | 0.011 | 0.265 | −0.348 | −0.060 | −0.008 | 0.254 |
| (0.3, 0.1, 0) | −0.275 | −0.169 | 0.022 | 0.244 | −0.283 | −0.193 | 0.009 | 0.235 |
| (0.1, 0.1, 0.125) | −0.172 | −0.097 | 0.009 | 0.269 | −0.181 | −0.118 | −0.009 | 0.260 |
| (0.1, 0.2, 0.125) | −0.209 | −0.079 | 0.009 | 0.295 | −0.220 | −0.091 | −0.016 | 0.289 |
| (0.5, −0.1, 0.125) | −0.254 | −0.091 | −0.009 | 0.204 | −0.262 | −0.107 | −0.015 | 0.189 |
| (0.3, 0, 0.25) | −0.256 | −0.013 | 0.016 | 0.352 | −0.262 | −0.038 | 0.009 | 0.338 |
| (0.2, 0.4, 0.25) | −0.201 | −0.095 | 0.023 | 0.256 | −0.211 | −0.110 | 0.009 | 0.249 |
| (−0.1, 0.5, 0.25) | −0.373 | −0.009 | 0.182 | 0.353 | −0.386 | −0.026 | 0.169 | 0.344 |
| (0.5, 0.4, 0.375) | −0.267 | −0.124 | 0.018 | 0.184 | −0.282 | −0.134 | 0.009 | 0.177 |
| (0.1, 0.2, 0) | −0.243 | 0.010 | 0.050 | 0.285 | −0.257 | −0.015 | 0.041 | 0.278 |
| (0.5, 0, 0.125) | −0.216 | −0.096 | 0.017 | 0.184 | −0.222 | −0.111 | 0.010 | 0.167 |
| (−0.1, −0.4, 0.125) | −0.364 | 0.010 | 0.290 | 0.412 | −0.375 | −0.014 | 0.283 | 0.400 |
| (0, −0.2, 0.125) | −0.249 | 0.014 | 0.177 | 0.308 | −0.263 | −0.010 | 0.170 | 0.298 |
| (0.4, −0.2, 0.125) | −0.273 | −0.125 | −0.010 | 0.302 | −0.286 | −0.136 | −0.026 | 0.293 |
| (0.5, −0.2, 0.125) | −0.274 | −0.093 | −0.010 | 0.218 | −0.288 | −0.110 | −0.016 | 0.207 |
| (0, −0.1, 0.125) | −0.201 | 0.014 | 0.105 | 0.256 | −0.214 | −0.010 | 0.096 | 0.247 |
| (0.2, 0, 0.375) | −0.201 | −0.010 | 0.171 | 0.405 | −0.204 | −0.036 | 0.162 | 0.390 |

For the density VASP printed:

```
       N       E                     dE             d eps       ncg     rms          rms(c)
DAV:   1     0.817685690432E+04    0.81769E+04   -0.18601E+05 72030   0.247E+03
DAV:   2     0.128231388734E+04   -0.68945E+04   -0.63039E+04 66060   0.102E+03
DAV:   3    -0.707458388516E+03   -0.19898E+04   -0.18269E+04 65895   0.507E+02
DAV:   4    -0.108585804864E+04   -0.37840E+03   -0.36438E+03 90915   0.279E+02
DAV:   5    -0.110612802442E+04   -0.20270E+02   -0.19503E+02 92220   0.672E+01
DAV:   6    -0.110704040776E+04   -0.91238E+00   -0.89429E+00102345   0.126E+01    0.140E+02
DAV:   7    -0.897547221497E+03    0.20949E+03   -0.78879E+01 81990   0.402E+01    0.107E+02
DAV:   8    -0.893931019740E+03    0.36162E+01   -0.74081E+01 97875   0.291E+01    0.783E+01
DAV:   9    -0.893448753906E+03    0.48227E+00   -0.67501E+00 81075   0.110E+01    0.541E+01
DAV:  10    -0.894025703169E+03   -0.57695E+00   -0.59744E+00 88245   0.108E+01    0.168E+01
DAV:  11    -0.893171456198E+03    0.85425E+00   -0.91032E+00 82170   0.656E+00    0.910E+00
DAV:  12    -0.893005156580E+03    0.16630E+00   -0.10297E+00 87795   0.408E+00    0.611E+00
DAV:  13    -0.892865022761E+03    0.14013E+00   -0.25601E-01 92565   0.219E+00    0.341E+00
DAV:  14    -0.892850279548E+03    0.14743E-01   -0.12830E-01 94095   0.127E+00    0.229E+00
DAV:  15    -0.892851645566E+03   -0.13660E-02   -0.16999E-02 94425   0.683E-01    0.146E+00
DAV:  16    -0.892850846759E+03    0.79881E-03   -0.11296E-02 97395   0.514E-01    0.897E-01
DAV:  17    -0.892849956664E+03    0.89009E-03   -0.40135E-03 92745   0.259E-01    0.671E-01
DAV:  18    -0.892850138615E+03   -0.18195E-03   -0.33371E-03 85695   0.262E-01    0.476E-01
DAV:  19    -0.892848870545E+03    0.12681E-02   -0.20949E-03 81555   0.179E-01    0.194E-01
DAV:  20    -0.892848873365E+03   -0.28201E-05   -0.95972E-04 73845   0.162E-01    0.155E-01
DAV:  21    -0.892848707762E+03    0.16560E-03   -0.13736E-04 47580   0.656E-02    0.803E-02
DAV:  22    -0.892848727469E+03   -0.19707E-04   -0.65552E-05 44370   0.686E-02    0.976E-02
DAV:  23    -0.892848617425E+03    0.11004E-03   -0.55702E-05 44310   0.407E-02    0.443E-02
DAV:  24    -0.892848641565E+03   -0.24140E-04   -0.29069E-05 43875   0.374E-02    0.673E-02
DAV:  25    -0.892848688066E+03   -0.46500E-04   -0.20409E-05 39600   0.242E-02    0.111E-01
DAV:  26    -0.892848653626E+03    0.34440E-04   -0.22951E-05 39135   0.260E-02    0.102E-01
DAV:  27    -0.892848596949E+03    0.56677E-04   -0.26074E-05 39285   0.232E-02    0.811E-02
DAV:  28    -0.892848586054E+03    0.10894E-04   -0.15538E-05 39135   0.226E-02    0.859E-02
DAV:  29    -0.892848588800E+03   -0.27459E-05   -0.13360E-05 39390   0.178E-02
   1 F= -.89284859E+03 E0= -.89281752E+03  d E =-.621340E-01  mag=    -0.0967
```

### The Fermi surface

Counting the electrons on the fine mesh at 300 K puts the Fermi level −2 meV from VASP's. The sheets are:

| Band | Share of the zone filled | States per eV and cell | Speed (10⁶ m/s) | Width (eV) |
| --- | --- | --- | --- | --- |
| 197↑ | 0.803 | 3.91 | 0.12 | 0.39 |
| 198↑ | 0.138 | 3.29 | 0.12 | 0.33 |
| 197↓ | 0.871 | 3.16 | 0.11 | 0.38 |
| 198↓ | 0.187 | 3.79 | 0.13 | 0.35 |

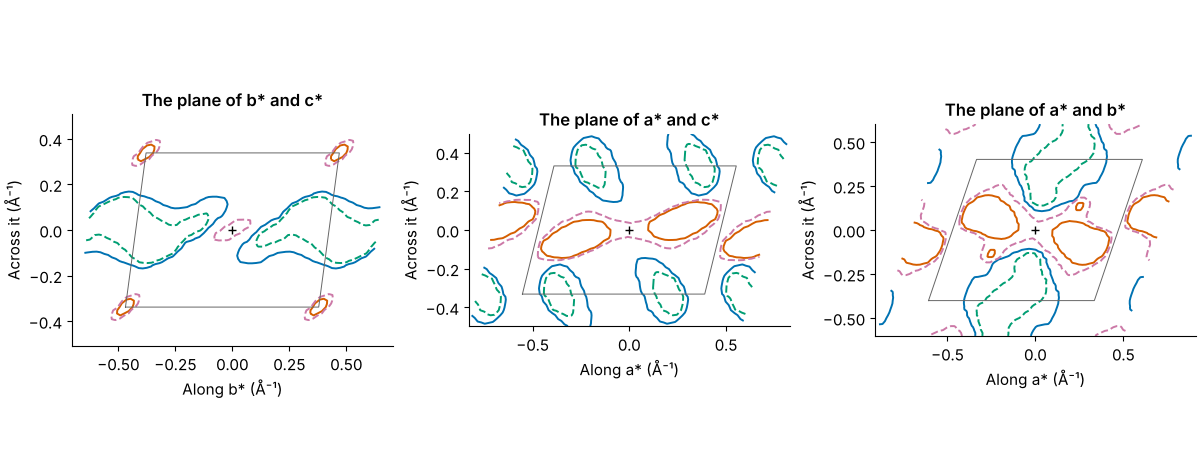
The Fermi surface of Ga2Ir3Pb3O12 (F2), cut by three planes through Γ, which the cross marks. The grey outline is one cell of the reciprocal lattice, whose a*, b* and c* lie along the Cartesian directions (0.93, 0.29, 0.24), (0.00, 0.99, 0.13) and (0.00, 0.00, 1.00). Colours tell the bands apart. Dashed lines are those of spin ↓.

### Conduction

With one time τ between collisions, σ/τ = e² ∑ vv (−∂f/∂E) over a unit volume. At 300 K, in 10¹⁹ S/(m s), it is:

```
    2.244    -0.194    -0.207
   -0.194     1.897    -1.359
   -0.207    -1.359     2.522
```

Each principal value gives a plasma energy ħ√(σ/τε₀). With one free path λ instead, σ/λ is the same sum with each term over its speed. In 10¹⁴ S/m² it is:

```
    1.662    -0.072    -0.132
   -0.072     1.298    -0.732
   -0.132    -0.732     1.816
```

4 bands cross the Fermi level, with 0.35 states per eV and atom and a root mean square speed of 0.12×10⁶ m/s. The unscreened plasma energies along the principal axes are 0.61, 1.1 and 1.3 eV. The product of the resistivity and the free path is 63×10⁻¹⁶ Ω m², the inverse of the mean σ/λ, which is for grains side by side.

| T (K) | Fermi level (meV) | States per eV and atom | σ/τ (S/(m s)) | σ/τ on the coarser mesh | S (μV/K) | S on the coarser mesh |
| --- | --- | --- | --- | --- | --- | --- |
| 300 | −2 | 0.355 | 2.22×10¹⁹ | 1.61×10¹⁹ | −11.5 | −18.3 |
| 600 | 0 | 0.303 | 2.39×10¹⁹ | 1.73×10¹⁹ | −9.1 | −26.7 |
| 900 | +2 | 0.284 | 2.41×10¹⁹ | 1.73×10¹⁹ | −4.6 | −25.9 |

### Limits

With the bands that adjoin them, those at the Fermi level span at least 1.7 eV. A large cell folds its bands, so one band's width doesn't show that the electrons are localised. Two bands touch within 0.1 eV of the Fermi level. The Fourier series rounds that crossing, which tends to make the density of states too high and the speeds too low. Spin–orbit coupling, which is strong on Ir and Pb, may split bands and reshape the sheets. A mesh twice as coarse, on the same density, changes the mean σ/τ by 28%, and a Fourier series smooths the places where bands cross. Spin–orbit coupling is left out. The time between collisions wasn't calculated, since that needs the coupling to phonons, so no resistivity is predicted. One time for all carriers often gives a metal's Seebeck coefficient the wrong sign.

## Molecular dynamics of Ga2Ir3Pb3O12, polymorph F2

Classical molecular dynamics in a learned interatomic potential, by velocity Verlet with stochastic rescaling of the velocities and of the cell, which sample the constant-temperature, constant-pressure ensemble. It asks whether the structure survives heat, where it melts, and how its atoms move. The nuclei are classical, which overstates the heat capacity and the expansion of light or stiffly bound atoms near room temperature, and understates their motion. The potential has no explicit electrons or spins. The runs last tens of picoseconds in small boxes, so surviving them shows that nothing happens quickly, and says nothing of slow decomposition.

Polymorph F2 has several orderings. Only F2-1 was run, and it stands for orderings that have 99% of the weight at 300 K. No run is long enough for the orderings to come to equilibrium, so each keeps the one that it began with unless atoms are seen to move.

### The box

Relaxed again in the learned potential, the cell has 40 atoms, with a = 7.205, b = 7.803 and c = 9.444 Å, α = 94.0°, β = 102.1° and γ = 107.4°. Its volume is 12.257 Å³ per atom, 1.1% less than in r²SCAN+rVV10. This is the smallest cell with its shortest edges, and all directions below refer to it.

| Atom | Element | x | y | z |
| --- | --- | --- | --- | --- |
| 1 | O | 0.9113 | 0.4874 | 0.3600 |
| 2 | O | 0.0873 | 0.6748 | 0.1694 |
| 3 | O | 0.0998 | 0.5116 | 0.6362 |
| 4 | O | 0.8154 | 0.6151 | 0.9150 |
| 5 | O | 0.9479 | 0.2929 | 0.8195 |
| 6 | O | 0.6976 | 0.5316 | 0.6077 |
| 7 | O | 0.5314 | 0.3439 | 0.2306 |
| 8 | O | 0.7583 | 0.3141 | 0.0434 |
| 9 | O | 0.3258 | 0.4670 | 0.3886 |
| 10 | O | 0.1785 | 0.3464 | 0.0687 |
| 11 | O | 0.2467 | 0.6785 | 0.9546 |
| 12 | O | 0.4811 | 0.6419 | 0.7681 |
| 13 | O | 0.3378 | 0.2416 | 0.8580 |
| 14 | O | 0.5827 | 0.1939 | 0.6688 |
| 15 | O | 0.5855 | 0.0026 | 0.1234 |
| 16 | O | 0.3107 | 0.1095 | 0.4114 |
| 17 | O | 0.4243 | 0.8099 | 0.3280 |
| 18 | O | 0.1845 | 0.0226 | 0.0926 |
| 19 | O | 0.0541 | 0.8823 | 0.7543 |
| 20 | O | 0.2645 | 0.8154 | 0.5440 |
| 21 | O | 0.8299 | 0.9690 | 0.9073 |
| 22 | O | 0.7005 | 0.8855 | 0.5909 |
| 23 | O | 0.7494 | 0.1827 | 0.4566 |
| 24 | O | 0.9767 | 0.1435 | 0.2709 |
| 25 | Ga | 0.8422 | 0.3611 | 0.6379 |
| 26 | Ga | 0.1746 | 0.6280 | 0.3680 |
| 27 | Ga | 0.0908 | 0.1318 | 0.9048 |
| 28 | Ga | 0.3290 | 0.8560 | 0.1345 |
| 29 | Ir | 0.7554 | 0.2449 | 0.2474 |
| 30 | Ir | 0.0009 | 0.4876 | 0.9922 |
| 31 | Ir | 0.2540 | 0.2408 | 0.2480 |
| 32 | Ir | 0.2650 | 0.7549 | 0.7520 |
| 33 | Ir | 0.5060 | 0.0020 | 0.5001 |
| 34 | Ir | 0.7660 | 0.7535 | 0.7557 |
| 35 | Pb | 0.8616 | 0.8602 | 0.1243 |
| 36 | Pb | 0.4951 | 0.4928 | 0.0071 |
| 37 | Pb | 0.5523 | 0.0699 | 0.8768 |
| 38 | Pb | 0.3509 | 0.3713 | 0.6225 |
| 39 | Pb | 0.6657 | 0.6218 | 0.3850 |
| 40 | Pb | 0.0079 | 0.0030 | 0.5154 |

It was repeated 2×2×2 times, which gives 320 atoms and a box 13.3 Å wide at its narrowest. The time step was 2 fs, set by the lightest atom.

### Heating until it flows

Three independent runs began at 100 K and were heated at 20 K/ps at zero pressure, with the cell free to change size and shape. The first run's table has every element. Each row is a mean over 2 ps. An element's order is the projection of its 20 strongest Bragg amplitudes on those of the crystal at rest, Re Σ F(hkl) F₀(hkl)* / Σ |F₀(hkl)|². Vibration lowers it gently, and melting takes it to 0. Its move is the mean squared shift, in Å², of its atoms' mean positions since two rows before. The order counts as lost from where its mean over the atoms stays under 0.25, which sliding layers or turning groups can bring about too. The box flows from where every element's move stays over 1.5 Å².

| T (K) | Enthalpy (meV/atom) | V (Å³/atom) | O order | Ga order | Ir order | Pb order | Mean order | O move | Ga move | Ir move | Pb move |
| --- | --- | --- | --- | --- | --- | --- | --- | --- | --- | --- | --- |
| 120 | 0.0 | 12.306 | 0.99 | 1.00 | 1.00 | 0.99 | 0.99 | 0.00 | 0.00 | 0.00 | 0.00 |
| 160 | 10.5 | 12.320 | 0.99 | 0.99 | 1.00 | 0.99 | 0.99 | 0.00 | 0.00 | 0.00 | 0.00 |
| 200 | 20.3 | 12.342 | 0.98 | 0.99 | 1.00 | 0.99 | 0.98 | 0.00 | 0.00 | 0.00 | 0.00 |
| 240 | 31.4 | 12.358 | 0.98 | 0.99 | 0.99 | 0.98 | 0.98 | 0.00 | 0.00 | 0.00 | 0.00 |
| 280 | 40.9 | 12.369 | 0.98 | 0.99 | 0.99 | 0.98 | 0.98 | 0.00 | 0.00 | 0.00 | 0.00 |
| 320 | 49.5 | 12.413 | 0.97 | 0.98 | 0.99 | 0.98 | 0.97 | 0.00 | 0.00 | 0.00 | 0.00 |
| 360 | 62.0 | 12.415 | 0.97 | 0.99 | 0.99 | 0.97 | 0.97 | 0.00 | 0.00 | 0.00 | 0.00 |
| 400 | 75.4 | 12.409 | 0.96 | 0.99 | 0.99 | 0.97 | 0.97 | 0.00 | 0.00 | 0.00 | 0.00 |
| 440 | 84.5 | 12.439 | 0.96 | 0.98 | 0.99 | 0.97 | 0.97 | 0.00 | 0.00 | 0.00 | 0.00 |
| 480 | 91.3 | 12.441 | 0.96 | 0.98 | 0.99 | 0.97 | 0.96 | 0.00 | 0.00 | 0.00 | 0.00 |
| 520 | 102.3 | 12.450 | 0.96 | 0.98 | 0.99 | 0.96 | 0.96 | 0.00 | 0.00 | 0.00 | 0.00 |
| 560 | 114.5 | 12.468 | 0.95 | 0.98 | 0.99 | 0.96 | 0.96 | 0.00 | 0.00 | 0.00 | 0.00 |
| 600 | 130.1 | 12.551 | 0.94 | 0.98 | 0.98 | 0.96 | 0.95 | 0.00 | 0.00 | 0.00 | 0.00 |
| 640 | 135.3 | 12.485 | 0.95 | 0.98 | 0.99 | 0.96 | 0.96 | 0.00 | 0.00 | 0.00 | 0.00 |
| 680 | 154.0 | 12.543 | 0.93 | 0.97 | 0.98 | 0.96 | 0.94 | 0.00 | 0.00 | 0.00 | 0.00 |
| 720 | 158.3 | 12.587 | 0.93 | 0.97 | 0.98 | 0.95 | 0.95 | 0.00 | 0.00 | 0.00 | 0.00 |
| 760 | 173.3 | 12.596 | 0.93 | 0.97 | 0.98 | 0.95 | 0.94 | 0.00 | 0.00 | 0.00 | 0.00 |
| 800 | 182.6 | 12.621 | 0.92 | 0.96 | 0.98 | 0.94 | 0.94 | 0.00 | 0.00 | 0.00 | 0.00 |
| 840 | 192.4 | 12.641 | 0.92 | 0.96 | 0.98 | 0.94 | 0.94 | 0.00 | 0.00 | 0.00 | 0.00 |
| 880 | 208.3 | 12.611 | 0.91 | 0.96 | 0.98 | 0.95 | 0.93 | 0.00 | 0.00 | 0.00 | 0.00 |
| 920 | 211.3 | 12.616 | 0.91 | 0.96 | 0.98 | 0.94 | 0.93 | 0.00 | 0.00 | 0.00 | 0.00 |
| 960 | 219.9 | 12.663 | 0.91 | 0.96 | 0.97 | 0.93 | 0.93 | 0.00 | 0.00 | 0.00 | 0.00 |
| 1000 | 228.9 | 12.585 | 0.90 | 0.96 | 0.97 | 0.92 | 0.92 | 0.00 | 0.00 | 0.00 | 0.00 |
| 1040 | 240.5 | 12.705 | 0.89 | 0.95 | 0.97 | 0.92 | 0.91 | 0.00 | 0.00 | 0.00 | 0.00 |
| 1080 | 251.4 | 12.678 | 0.90 | 0.95 | 0.97 | 0.92 | 0.92 | 0.00 | 0.00 | 0.00 | 0.00 |
| 1120 | 276.3 | 12.737 | 0.88 | 0.95 | 0.97 | 0.91 | 0.91 | 0.00 | 0.00 | 0.00 | 0.00 |
| 1160 | 284.8 | 12.779 | 0.87 | 0.94 | 0.96 | 0.91 | 0.90 | 0.00 | 0.00 | 0.00 | 0.00 |
| 1200 | 295.1 | 12.833 | 0.87 | 0.94 | 0.96 | 0.90 | 0.90 | 0.00 | 0.00 | 0.00 | 0.00 |
| 1240 | 309.5 | 12.845 | 0.87 | 0.94 | 0.97 | 0.91 | 0.89 | 0.00 | 0.00 | 0.00 | 0.00 |
| 1280 | 332.1 | 12.861 | 0.86 | 0.93 | 0.96 | 0.91 | 0.89 | 0.00 | 0.00 | 0.00 | 0.00 |
| 1320 | 335.0 | 12.872 | 0.86 | 0.93 | 0.96 | 0.89 | 0.89 | 0.00 | 0.00 | 0.00 | 0.00 |
| 1360 | 355.4 | 12.908 | 0.84 | 0.92 | 0.95 | 0.87 | 0.87 | 0.02 | 0.01 | 0.00 | 0.01 |
| 1400 | 346.7 | 12.933 | 0.84 | 0.92 | 0.96 | 0.89 | 0.87 | 0.03 | 0.01 | 0.00 | 0.01 |
| 1440 | 361.9 | 12.902 | 0.84 | 0.93 | 0.95 | 0.89 | 0.88 | 0.01 | 0.01 | 0.00 | 0.00 |
| 1480 | 386.8 | 12.922 | 0.83 | 0.92 | 0.95 | 0.87 | 0.86 | 0.02 | 0.01 | 0.00 | 0.01 |
| 1520 | 387.3 | 13.013 | 0.82 | 0.91 | 0.95 | 0.86 | 0.86 | 0.03 | 0.01 | 0.00 | 0.01 |
| 1560 | 404.1 | 12.999 | 0.82 | 0.92 | 0.94 | 0.87 | 0.86 | 0.01 | 0.01 | 0.00 | 0.01 |
| 1600 | 426.3 | 13.160 | 0.79 | 0.89 | 0.94 | 0.85 | 0.83 | 0.02 | 0.01 | 0.00 | 0.01 |
| 1640 | 431.0 | 13.088 | 0.78 | 0.88 | 0.94 | 0.85 | 0.82 | 0.07 | 0.04 | 0.01 | 0.02 |
| 1680 | 433.3 | 13.137 | 0.77 | 0.86 | 0.93 | 0.84 | 0.81 | 0.06 | 0.04 | 0.01 | 0.02 |
| 1720 | 454.7 | 13.189 | 0.76 | 0.86 | 0.93 | 0.82 | 0.81 | 0.06 | 0.03 | 0.01 | 0.01 |
| 1760 | 472.3 | 13.210 | 0.77 | 0.87 | 0.93 | 0.85 | 0.82 | 0.10 | 0.04 | 0.01 | 0.02 |
| 1800 | 491.8 | 13.333 | 0.74 | 0.84 | 0.92 | 0.82 | 0.79 | 0.07 | 0.04 | 0.01 | 0.02 |
| 1840 | 511.6 | 13.359 | 0.71 | 0.84 | 0.91 | 0.80 | 0.77 | 0.06 | 0.04 | 0.01 | 0.03 |
| 1880 | 515.1 | 13.420 | 0.71 | 0.81 | 0.91 | 0.80 | 0.76 | 0.03 | 0.04 | 0.01 | 0.02 |
| 1920 | 543.2 | 13.312 | 0.71 | 0.83 | 0.91 | 0.79 | 0.76 | 0.10 | 0.07 | 0.01 | 0.03 |
| 1960 | 514.8 | 13.384 | 0.71 | 0.83 | 0.91 | 0.83 | 0.77 | 0.15 | 0.08 | 0.01 | 0.03 |
| 2000 | 544.2 | 13.494 | 0.68 | 0.80 | 0.91 | 0.80 | 0.75 | 0.09 | 0.03 | 0.01 | 0.02 |
| 2040 | 580.4 | 13.599 | 0.64 | 0.79 | 0.90 | 0.79 | 0.72 | 0.15 | 0.08 | 0.02 | 0.03 |
| 2080 | 615.2 | 13.868 | 0.55 | 0.70 | 0.87 | 0.72 | 0.64 | 0.17 | 0.10 | 0.03 | 0.07 |
| 2120 | 624.3 | 13.986 | 0.56 | 0.73 | 0.87 | 0.74 | 0.65 | 0.16 | 0.12 | 0.04 | 0.07 |
| 2160 | 605.1 | 13.799 | 0.61 | 0.73 | 0.89 | 0.77 | 0.69 | 0.08 | 0.08 | 0.03 | 0.08 |
| 2200 | 633.3 | 13.952 | 0.49 | 0.62 | 0.82 | 0.68 | 0.58 | 0.28 | 0.28 | 0.07 | 0.09 |
| 2240 | 643.3 | 13.958 | 0.44 | 0.60 | 0.73 | 0.63 | 0.53 | 0.44 | 0.35 | 0.16 | 0.24 |
| 2280 | 692.5 | 14.349 | 0.40 | 0.58 | 0.71 | 0.59 | 0.49 | 0.50 | 0.41 | 0.16 | 0.21 |
| 2320 | 748.8 | 14.472 | 0.35 | 0.55 | 0.70 | 0.58 | 0.46 | 0.97 | 0.84 | 0.28 | 0.51 |
| 2360 | 813.3 | 14.904 | 0.23 | 0.35 | 0.48 | 0.34 | 0.30 | 2.52 | 1.36 | 1.24 | 1.82 |
| 2400 | 867.9 | 15.611 | 0.07 | 0.16 | 0.22 | 0.15 | 0.12 | 4.58 | 2.99 | 2.45 | 3.65 |
| 2440 | 947.3 | 17.105 | 0.01 | 0.04 | 0.11 | 0.02 | 0.03 | 7.64 | 4.83 | 4.39 | 5.46 |
| 2480 | 999.6 | 18.201 | 0.01 | 0.02 | 0.01 | 0.00 | 0.01 | 12.98 | 7.76 | 9.59 | 12.01 |
| 2520 | 1034.7 | 18.902 | 0.00 | 0.04 | 0.00 | -0.02 | 0.00 | 17.71 | 11.94 | 12.31 | 18.41 |
| 2560 | 1079.5 | 19.169 | 0.01 | 0.02 | 0.00 | -0.01 | 0.01 | 21.87 | 14.56 | 18.05 | 17.71 |

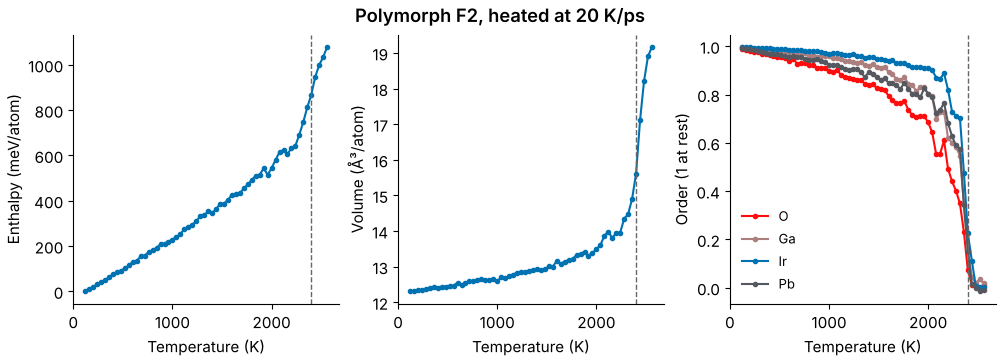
The enthalpy (from the first point), volume and each element's order as polymorph F2 is heated at 20 K/ps in the learned potential. The dashed line, at 2400 K, is where the order's mean over the atoms falls under 0.25 for good.

Heated at 20 K/ps, the crystal lost its order at about 2400 K and flowed from there. A perfect crystal with no surface superheats at this rate, so it would melt below where it flowed.

Another run, with the order's mean over the atoms, and the least move among the elements:

| T (K) | Enthalpy (meV/atom) | V (Å³/atom) | Mean order | Move |
| --- | --- | --- | --- | --- |
| 120 | 0.0 | 12.300 | 0.99 | 0.00 |
| 160 | 10.2 | 12.326 | 0.99 | 0.00 |
| 200 | 22.5 | 12.331 | 0.99 | 0.00 |
| 240 | 32.2 | 12.344 | 0.98 | 0.00 |
| 280 | 44.8 | 12.355 | 0.98 | 0.00 |
| 320 | 53.2 | 12.370 | 0.98 | 0.00 |
| 360 | 63.6 | 12.399 | 0.97 | 0.00 |
| 400 | 72.6 | 12.393 | 0.97 | 0.00 |
| 440 | 85.4 | 12.396 | 0.97 | 0.00 |
| 480 | 95.3 | 12.454 | 0.96 | 0.00 |
| 520 | 105.8 | 12.491 | 0.96 | 0.00 |
| 560 | 115.8 | 12.483 | 0.96 | 0.00 |
| 600 | 128.6 | 12.481 | 0.95 | 0.00 |
| 640 | 137.4 | 12.505 | 0.95 | 0.00 |
| 680 | 147.2 | 12.545 | 0.95 | 0.00 |
| 720 | 160.0 | 12.536 | 0.95 | 0.00 |
| 760 | 174.0 | 12.596 | 0.94 | 0.00 |
| 800 | 179.8 | 12.591 | 0.94 | 0.00 |
| 840 | 196.2 | 12.609 | 0.93 | 0.00 |
| 880 | 209.5 | 12.619 | 0.93 | 0.00 |
| 920 | 216.6 | 12.652 | 0.92 | 0.00 |
| 960 | 224.9 | 12.668 | 0.92 | 0.00 |
| 1000 | 230.4 | 12.655 | 0.92 | 0.00 |
| 1040 | 254.4 | 12.692 | 0.92 | 0.00 |
| 1080 | 267.0 | 12.731 | 0.91 | 0.00 |
| 1120 | 269.5 | 12.745 | 0.91 | 0.00 |
| 1160 | 290.9 | 12.732 | 0.91 | 0.00 |
| 1200 | 286.2 | 12.743 | 0.91 | 0.00 |
| 1240 | 307.4 | 12.772 | 0.90 | 0.00 |
| 1280 | 310.6 | 12.751 | 0.90 | 0.00 |
| 1320 | 328.2 | 12.920 | 0.88 | 0.00 |
| 1360 | 349.0 | 12.860 | 0.89 | 0.00 |
| 1400 | 363.0 | 12.885 | 0.88 | 0.00 |
| 1440 | 365.7 | 12.890 | 0.88 | 0.00 |
| 1480 | 390.3 | 12.968 | 0.86 | 0.00 |
| 1520 | 380.8 | 12.915 | 0.87 | 0.00 |
| 1560 | 390.7 | 12.961 | 0.87 | 0.00 |
| 1600 | 405.2 | 12.929 | 0.86 | 0.00 |
| 1640 | 419.2 | 13.013 | 0.86 | 0.00 |
| 1680 | 450.3 | 13.028 | 0.84 | 0.00 |
| 1720 | 463.3 | 13.131 | 0.82 | 0.00 |
| 1760 | 481.8 | 13.125 | 0.81 | 0.00 |
| 1800 | 464.9 | 13.113 | 0.83 | 0.00 |
| 1840 | 474.5 | 13.084 | 0.83 | 0.00 |
| 1880 | 504.7 | 13.307 | 0.80 | 0.00 |
| 1920 | 532.9 | 13.342 | 0.79 | 0.00 |
| 1960 | 534.7 | 13.369 | 0.78 | 0.00 |
| 2000 | 543.0 | 13.364 | 0.79 | 0.01 |
| 2040 | 548.5 | 13.273 | 0.77 | 0.01 |
| 2080 | 585.5 | 13.469 | 0.73 | 0.02 |
| 2120 | 598.5 | 13.559 | 0.71 | 0.04 |
| 2160 | 610.1 | 13.529 | 0.69 | 0.02 |
| 2200 | 645.2 | 13.720 | 0.65 | 0.12 |
| 2240 | 697.3 | 13.988 | 0.53 | 0.17 |
| 2280 | 730.7 | 14.333 | 0.44 | 0.26 |
| 2320 | 768.2 | 14.655 | 0.36 | 0.46 |
| 2360 | 838.0 | 15.626 | 0.18 | 1.29 |
| 2400 | 904.6 | 16.422 | 0.06 | 2.33 |
| 2440 | 956.8 | 17.127 | 0.01 | 5.25 |
| 2480 | 987.9 | 18.043 | 0.00 | 11.23 |
| 2520 | 1011.8 | 18.166 | 0.00 | 16.13 |
| 2560 | 1031.4 | 18.505 | -0.01 | 10.84 |

Another run, with the order's mean over the atoms, and the least move among the elements:

| T (K) | Enthalpy (meV/atom) | V (Å³/atom) | Mean order | Move |
| --- | --- | --- | --- | --- |
| 120 | 0.0 | 12.296 | 0.99 | 0.00 |
| 160 | 10.2 | 12.329 | 0.99 | 0.00 |
| 200 | 21.6 | 12.336 | 0.99 | 0.00 |
| 240 | 30.3 | 12.347 | 0.98 | 0.00 |
| 280 | 40.9 | 12.361 | 0.98 | 0.00 |
| 320 | 52.1 | 12.357 | 0.98 | 0.00 |
| 360 | 61.7 | 12.400 | 0.97 | 0.00 |
| 400 | 72.6 | 12.421 | 0.97 | 0.00 |
| 440 | 83.1 | 12.437 | 0.97 | 0.00 |
| 480 | 94.8 | 12.461 | 0.97 | 0.00 |
| 520 | 106.5 | 12.451 | 0.96 | 0.00 |
| 560 | 116.6 | 12.439 | 0.96 | 0.00 |
| 600 | 128.1 | 12.494 | 0.96 | 0.00 |
| 640 | 139.8 | 12.531 | 0.95 | 0.00 |
| 680 | 150.9 | 12.564 | 0.95 | 0.00 |
| 720 | 159.5 | 12.561 | 0.95 | 0.00 |
| 760 | 171.9 | 12.560 | 0.94 | 0.00 |
| 800 | 184.8 | 12.570 | 0.94 | 0.00 |
| 840 | 190.5 | 12.607 | 0.94 | 0.00 |
| 880 | 210.6 | 12.672 | 0.93 | 0.00 |
| 920 | 216.6 | 12.660 | 0.93 | 0.00 |
| 960 | 226.5 | 12.657 | 0.92 | 0.00 |
| 1000 | 240.5 | 12.682 | 0.92 | 0.00 |
| 1040 | 246.4 | 12.691 | 0.92 | 0.00 |
| 1080 | 259.0 | 12.780 | 0.91 | 0.00 |
| 1120 | 270.1 | 12.758 | 0.91 | 0.00 |
| 1160 | 281.6 | 12.765 | 0.90 | 0.00 |
| 1200 | 296.1 | 12.737 | 0.90 | 0.00 |
| 1240 | 316.2 | 12.794 | 0.90 | 0.00 |
| 1280 | 324.1 | 12.785 | 0.89 | 0.00 |
| 1320 | 329.4 | 12.897 | 0.88 | 0.00 |
| 1360 | 335.2 | 12.879 | 0.88 | 0.00 |
| 1400 | 349.7 | 12.896 | 0.88 | 0.00 |
| 1440 | 356.0 | 12.850 | 0.87 | 0.00 |
| 1480 | 389.4 | 12.924 | 0.87 | 0.00 |
| 1520 | 391.0 | 12.975 | 0.87 | 0.00 |
| 1560 | 394.8 | 12.965 | 0.87 | 0.00 |
| 1600 | 400.1 | 12.972 | 0.86 | 0.00 |
| 1640 | 440.9 | 13.068 | 0.83 | 0.00 |
| 1680 | 453.0 | 13.212 | 0.82 | 0.01 |
| 1720 | 454.7 | 13.231 | 0.80 | 0.02 |
| 1760 | 467.5 | 13.229 | 0.78 | 0.01 |
| 1800 | 486.7 | 13.308 | 0.78 | 0.00 |
| 1840 | 501.8 | 13.419 | 0.76 | 0.01 |
| 1880 | 528.0 | 13.515 | 0.74 | 0.00 |
| 1920 | 544.3 | 13.506 | 0.74 | 0.02 |
| 1960 | 560.9 | 13.607 | 0.72 | 0.02 |
| 2000 | 570.1 | 13.612 | 0.73 | 0.01 |
| 2040 | 565.0 | 13.683 | 0.72 | 0.02 |
| 2080 | 580.4 | 13.783 | 0.71 | 0.01 |
| 2120 | 596.8 | 14.015 | 0.68 | 0.02 |
| 2160 | 619.6 | 14.020 | 0.63 | 0.06 |
| 2200 | 609.1 | 13.714 | 0.68 | 0.04 |
| 2240 | 642.2 | 14.036 | 0.66 | 0.11 |
| 2280 | 683.7 | 13.988 | 0.59 | 0.07 |
| 2320 | 751.0 | 14.470 | 0.47 | 0.35 |
| 2360 | 807.4 | 15.295 | 0.29 | 0.90 |
| 2400 | 856.3 | 15.847 | 0.16 | 2.53 |
| 2440 | 901.0 | 16.691 | 0.05 | 5.05 |
| 2480 | 1013.8 | 17.922 | 0.00 | 8.72 |
| 2520 | 1047.0 | 18.474 | 0.00 | 10.08 |
| 2560 | 1078.7 | 18.741 | 0.00 | 9.99 |
| 2600 | 1069.7 | 19.437 | -0.01 | 15.58 |

Read in the same way, the runs give:

| Run | Order lost (K) | Flows (K) |
| --- | --- | --- |
| 1 | 2400 | 2400 |
| 2 | 2360 | 2400 |
| 3 | 2400 | 2400 |

Over 3 independent heating runs the order was lost at 2387 ± 20 K. That error is the runs' scatter, and leaves out the potential's own. It is the standard error of the mean, or half the step between rows if that is larger.

### The crystal beside its own melt

A second copy of the box was melted, and cooled to 1680 K. That melt and the crystal were each followed there for 8 ps at zero pressure. The enthalpy is from the crystal at rest. Errors are from five blocks, and are doubled, since blocks so short are correlated.

|  | Enthalpy (meV/atom) | V (Å³/atom) |
| --- | --- | --- |
| Crystal | 473.4 ± 9.3 | 13.034 ± 0.036 |
| Melt | 661.4 ± 12.5 | 15.673 ± 0.090 |

So the heat of melting at that temperature is 661.4 − 473.4 = 188 ± 16 meV per atom, and the volume changes by 15.673/13.034 − 1 = 20%. A melt that is thick at that temperature may not have had time to settle, which those errors leave out.

A surface takes away the barrier to melting, so such a melt was stacked on a slab of the crystal 27.2 Å thick, cut across the a axis where that leaves the least dipole. That gave 960 atoms, 44.6 Å long, with two interfaces of 309 Å². Copies settled for 4 ps at each temperature and then ran for 40 ps at zero pressure. Melting takes up heat and freezing gives it out, so the enthalpy shows which side grows. The table has it in meV per atom, from the mean of each run's first three values.

| Time (ps) | 1340 K | 1510 K | 1680 K | 1850 K | 2020 K | 2180 K |
| --- | --- | --- | --- | --- | --- | --- |
| 1 | 3.3 | 4.5 | 1.9 | -8.0 | -8.9 | -6.3 |
| 3 | -0.6 | -3.4 | -1.2 | -6.1 | 12.4 | 0.3 |
| 5 | -2.7 | -1.1 | -0.7 | 14.1 | -3.6 | 5.9 |
| 7 | -1.3 | 3.8 | -10.2 | -3.3 | 3.9 | 45.5 |
| 9 | -3.0 | -2.8 | -18.2 | 1.6 | -0.6 | 67.6 |
| 11 | -5.7 | -2.7 | -18.7 | -6.6 | 3.0 | 56.1 |
| 13 | -10.7 | -1.3 | -21.1 | -5.5 | 19.8 | 65.8 |
| 15 | -12.6 | -4.4 | -18.3 | 13.5 | 28.5 | 60.0 |
| 17 | -4.8 | -4.4 | -10.7 | 11.7 | 27.1 | 96.1 |
| 19 | -11.2 | -16.8 | -8.8 | 20.3 | 23.1 | 97.8 |
| 21 | -16.0 | 2.1 | -8.5 | 20.7 | 25.9 | 79.8 |
| 23 | -17.4 | 3.4 | -8.5 | 16.1 | 34.5 | 73.5 |
| 25 | -9.8 | 8.8 | -7.3 | 13.0 | 53.0 | 85.9 |
| 27 | -17.8 | -8.6 | -15.9 | 16.2 | 58.9 | 80.8 |
| 29 | -27.1 | -5.6 | -10.7 | 23.2 | 60.9 | 85.4 |
| 31 | -21.4 | -13.0 | -17.9 | 23.2 | 66.6 | 92.3 |
| 33 | -17.6 | -13.4 | -23.4 | 35.4 | 60.9 | 91.6 |
| 35 | -17.0 | -17.9 | -26.1 | 34.0 | 88.7 | 101.1 |
| 37 | -16.3 | -6.2 | -21.5 | 26.8 | 88.1 | 81.4 |
| 39 | -7.2 | -10.4 | -20.0 | 27.4 | 76.1 | 92.0 |

The mean of the last three values, over the heat of melting of 188 meV per atom, is the run's rise, which is about the share of the box that melted between those times. It misses what melted sooner, so it can be small in a hot run whose slab has gone. Its error is from the scatter between successive values, taken 1.6 times since they are correlated. The table also gives the share of each element's atoms in the slab that ended within 1.5 Å of where they began, and the share of the melt's atoms within 0.7 Å of the crystal's lattice, carried on beyond its faces, at the start and at the end. A run melts if its rise is over 6% and over twice its error. If instead no element kept 30% of its places, its slab counts as gone, by melting while it settled, provided that a colder run melted. Otherwise it has only left its places, as sliding would do too. It grows if half the melt ends on the lattice, or if the enthalpy fell by 6% and the share on the lattice rose by 10 points, since a cold melt also gives out heat by relaxing.

| T (K) | Rise (%) | O kept (%) | Ga kept (%) | Ir kept (%) | Pb kept (%) | Melt on the lattice (%) | Verdict |
| --- | --- | --- | --- | --- | --- | --- | --- |
| 1340 | -7 ± 3 | 96 | 100 | 98 | 96 | 11 to 10 | steady |
| 1510 | -6 ± 4 | 91 | 97 | 99 | 95 | 6 to 10 | steady |
| 1680 | -12 ± 2 | 81 | 88 | 96 | 85 | 8 to 6 | steady |
| 1850 | 16 ± 4 | 73 | 84 | 92 | 60 | 8 to 5 | melts |
| 2020 | 45 ± 5 | 32 | 38 | 47 | 21 | 7 to 5 | melts |
| 2180 | 49 ± 7 | 1 | 2 | 0 | 0 | 6 to 6 | melts |

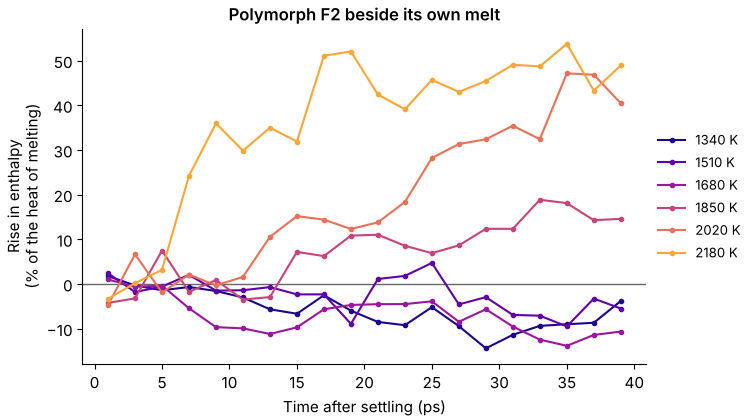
The enthalpy of a box of polymorph F2 and its melt against time, at 6 temperatures, from each run's start and as a share of the heat of melting. A rising line is melting, and a falling one is growth or a relaxing melt. A level line is a slab that neither melts nor grows, or one that has already gone.

Beside its own melt it melted from 1850 K, and at 1680 K did not clearly melt in 40 ps. It was never seen to grow, so the melting point may be well below 1850 K, and below runs in which the slab stood. A complex crystal grows far more slowly than it melts, and a slab this thin can melt a little below the bulk. This is melting to a liquid of the same composition, and a real sample may first split into other compounds, which takes longer than any of these runs.

### Runs at fixed temperatures

Independent runs began from the crystal at rest. Each settled for 10 ps and was measured for 20 ps at zero pressure, and then ran for 20 ps in its mean cell with a weak thermostat, so that the vibrations are undisturbed. The temperatures were chosen from the runs above. The enthalpy is measured from the crystal at rest, and errors are from five blocks.

| T set (K) | T found (K) | Enthalpy (meV/atom) | V (Å³/atom) | a (Å) | b (Å) | c (Å) | α (°) | β (°) | γ (°) |
| --- | --- | --- | --- | --- | --- | --- | --- | --- | --- |
| 300 | 301 | 78.6 ± 0.6 | 12.370 ± 0.006 | 7.229 ± 0.002 | 7.834 ± 0.001 | 9.469 ± 0.005 | 93.92 ± 0.04 | 102.23 ± 0.03 | 107.48 ± 0.02 |
| 650 | 664 | 176.2 ± 1.1 | 12.534 ± 0.006 | 7.256 ± 0.003 | 7.874 ± 0.005 | 9.520 ± 0.003 | 93.79 ± 0.07 | 102.29 ± 0.05 | 107.64 ± 0.04 |
| 1000 | 988 | 267.6 ± 3.0 | 12.701 ± 0.009 | 7.277 ± 0.006 | 7.924 ± 0.009 | 9.556 ± 0.015 | 93.40 ± 0.08 | 102.43 ± 0.04 | 107.67 ± 0.09 |
| 1350 | 1358 | 376.5 ± 2.8 | 12.937 ± 0.014 | 7.309 ± 0.007 | 7.988 ± 0.010 | 9.603 ± 0.014 | 92.99 ± 0.14 | 102.25 ± 0.12 | 107.79 ± 0.02 |
| 1700 | 1682 | 475.7 ± 3.4 | 13.127 ± 0.019 | 7.316 ± 0.010 | 8.032 ± 0.014 | 9.730 ± 0.031 | 92.95 ± 0.32 | 102.65 ± 0.13 | 108.27 ± 0.23 |

A run that is still changing shows a drift. These are successive tenths of each measured stretch, as the enthalpy in meV per atom and V in Å³ per atom.

| Tenth | 300 K | 650 K | 1000 K | 1350 K | 1700 K |
| --- | --- | --- | --- | --- | --- |
| 1 | 77.9, 12.374 | 175.6, 12.535 | 272.4, 12.728 | 383.0, 12.890 | 462.8, 13.124 |
| 2 | 76.0, 12.375 | 170.2, 12.518 | 261.2, 12.642 | 387.3, 12.927 | 468.9, 13.013 |
| 3 | 79.7, 12.380 | 176.2, 12.526 | 259.3, 12.684 | 367.9, 12.918 | 482.6, 13.085 |
| 4 | 80.4, 12.394 | 182.0, 12.535 | 254.5, 12.719 | 391.7, 12.906 | 480.0, 13.209 |
| 5 | 78.7, 12.387 | 179.5, 12.556 | 269.0, 12.680 | 381.6, 12.953 | 496.6, 13.221 |
| 6 | 76.9, 12.367 | 174.5, 12.563 | 280.3, 12.732 | 370.2, 13.005 | 473.1, 13.118 |
| 7 | 77.1, 12.351 | 174.7, 12.509 | 272.5, 12.668 | 377.4, 12.915 | 461.9, 13.070 |
| 8 | 79.7, 12.363 | 180.9, 12.551 | 270.4, 12.696 | 365.6, 12.932 | 480.3, 13.123 |
| 9 | 79.5, 12.361 | 175.5, 12.527 | 265.9, 12.746 | 367.1, 12.960 | 480.6, 13.192 |
| 10 | 80.5, 12.352 | 173.0, 12.524 | 270.3, 12.713 | 373.1, 12.962 | 470.4, 13.115 |

Straight lines were put through the runs at 300, 650 and 1000 K. They take the two coldest runs, and further ones for as long as the framework stands, no element diffuses and the relaxed frame stays within 3 meV per atom of the coldest's (below). A line's slope is Σ (T − T̄) y / Σ (T − T̄)², where T is the temperature found and Σ (T − T̄)² = 236238 K². With y = ln V, the volume's expansion is 9.053/236238 = 38 ± 1 × 10⁻⁶/K. The same for a, b and c gives 10 ± 1, 16 ± 2 and 13 ± 2 × 10⁻⁶/K. With y the enthalpy in meV, the heat capacity is 64942/236238 = 0.2749 meV/K per atom, or 3.19 ± 0.05 k. The errors are from the blocks' errors, or from the points' scatter about the line where that is larger. These are means over that range with classical nuclei, and a classical harmonic crystal has exactly 3 k.

### Whether it survives

The last frame of each run was relaxed at 0 K, cell and all. A crystal that only vibrated returns to its starting energy, one that gathered defects ends above it, and an end below it is a lower structure or distortion that this box can hold. The framework counts as standing if the order's mean over the atoms is over 0.2 and some element's is over 0.3.

| T (K) | O order | Ga order | Ir order | Pb order | Mean order | Relaxed energy (meV/atom) | Relaxed V (Å³/atom) | Atoms off their sites |
| --- | --- | --- | --- | --- | --- | --- | --- | --- |
| 300 | 0.97 | 0.99 | 0.99 | 0.98 | 0.98 | 0.0 | 12.257 | 0 |
| 650 | 0.93 | 0.97 | 0.98 | 0.95 | 0.95 | 0.0 | 12.256 | 0 |
| 1000 | 0.89 | 0.95 | 0.97 | 0.92 | 0.91 | 1.8 | 12.282 | 1 O, 1 Ga |
| 1350 | 0.81 | 0.90 | 0.94 | 0.87 | 0.85 | 4.0 | 12.337 | 3 O, 1 Ga |
| 1700 | 0.77 | 0.88 | 0.93 | 0.84 | 0.82 | 3.6 | 12.321 | 2 O, 2 Ga |

The framework stood for 50 ps at 300, 650, 1000, 1350 and 1700 K. Relaxed at 0 K, the last frame from 300 and 650 K returned to the starting structure. That from 1350 K ended 4.0 meV per atom above the starting structure, with 4 atoms more than 0.7 Å from any starting site of their element, and 1000 and 1700 K gave a higher state too. No element's own diffusion was resolved while the framework stood.

### Thermal motion

The atoms' paths were followed over the last 40 ps of each run.

The mean squared displacement of O, in Å²:

| Time (ps) | 300 K | 650 K | 1000 K | 1350 K | 1700 K |
| --- | --- | --- | --- | --- | --- |
| 0.05 | 0.028 | 0.066 | 0.102 | 0.151 | 0.201 |
| 0.10 | 0.028 | 0.066 | 0.107 | 0.162 | 0.223 |
| 0.15 | 0.032 | 0.075 | 0.124 | 0.187 | 0.259 |
| 0.25 | 0.033 | 0.078 | 0.129 | 0.198 | 0.284 |
| 0.45 | 0.029 | 0.073 | 0.121 | 0.189 | 0.286 |
| 0.75 | 0.029 | 0.066 | 0.113 | 0.177 | 0.262 |
| 1.35 | 0.029 | 0.072 | 0.121 | 0.185 | 0.282 |
| 2.30 | 0.029 | 0.070 | 0.121 | 0.187 | 0.291 |
| 4.00 | 0.030 | 0.069 | 0.121 | 0.188 | 0.311 |
| 6.00 | 0.028 | 0.070 | 0.122 | 0.187 | 0.325 |
| 8.00 | 0.030 | 0.069 | 0.127 | 0.191 | 0.323 |
| 10.00 | 0.028 | 0.068 | 0.124 | 0.194 | 0.332 |
| 12.00 | 0.029 | 0.072 | 0.122 | 0.193 | 0.336 |
| 14.00 | 0.029 | 0.068 | 0.125 | 0.207 | 0.347 |
| 16.00 | 0.029 | 0.070 | 0.128 | 0.203 | 0.332 |

The mean squared displacement of Ga, in Å²:

| Time (ps) | 300 K | 650 K | 1000 K | 1350 K | 1700 K |
| --- | --- | --- | --- | --- | --- |
| 0.05 | 0.018 | 0.040 | 0.061 | 0.086 | 0.109 |
| 0.10 | 0.030 | 0.070 | 0.114 | 0.170 | 0.225 |
| 0.15 | 0.026 | 0.062 | 0.110 | 0.177 | 0.249 |
| 0.25 | 0.029 | 0.069 | 0.122 | 0.196 | 0.285 |
| 0.45 | 0.023 | 0.060 | 0.109 | 0.182 | 0.289 |
| 0.75 | 0.024 | 0.055 | 0.102 | 0.167 | 0.253 |
| 1.35 | 0.024 | 0.061 | 0.110 | 0.176 | 0.275 |
| 2.30 | 0.024 | 0.060 | 0.109 | 0.180 | 0.278 |
| 4.00 | 0.026 | 0.059 | 0.111 | 0.173 | 0.287 |
| 6.00 | 0.024 | 0.063 | 0.109 | 0.173 | 0.305 |
| 8.00 | 0.027 | 0.058 | 0.118 | 0.179 | 0.289 |
| 10.00 | 0.025 | 0.055 | 0.106 | 0.188 | 0.299 |
| 12.00 | 0.026 | 0.064 | 0.105 | 0.176 | 0.311 |
| 14.00 | 0.026 | 0.060 | 0.112 | 0.170 | 0.316 |
| 16.00 | 0.025 | 0.059 | 0.115 | 0.184 | 0.286 |

The mean squared displacement of Ir, in Å²:

| Time (ps) | 300 K | 650 K | 1000 K | 1350 K | 1700 K |
| --- | --- | --- | --- | --- | --- |
| 0.05 | 0.007 | 0.016 | 0.025 | 0.034 | 0.043 |
| 0.10 | 0.016 | 0.036 | 0.057 | 0.081 | 0.104 |
| 0.15 | 0.017 | 0.039 | 0.065 | 0.095 | 0.130 |
| 0.25 | 0.015 | 0.036 | 0.060 | 0.090 | 0.131 |
| 0.45 | 0.013 | 0.034 | 0.057 | 0.085 | 0.131 |
| 0.75 | 0.013 | 0.028 | 0.050 | 0.075 | 0.109 |
| 1.35 | 0.013 | 0.033 | 0.056 | 0.081 | 0.119 |
| 2.30 | 0.013 | 0.032 | 0.056 | 0.082 | 0.119 |
| 4.00 | 0.014 | 0.031 | 0.054 | 0.082 | 0.123 |
| 6.00 | 0.012 | 0.033 | 0.055 | 0.081 | 0.128 |
| 8.00 | 0.014 | 0.033 | 0.057 | 0.083 | 0.121 |
| 10.00 | 0.013 | 0.032 | 0.054 | 0.078 | 0.121 |
| 12.00 | 0.013 | 0.033 | 0.056 | 0.083 | 0.121 |
| 14.00 | 0.013 | 0.030 | 0.056 | 0.079 | 0.124 |
| 16.00 | 0.014 | 0.033 | 0.054 | 0.080 | 0.124 |

The mean squared displacement of Pb, in Å²:

| Time (ps) | 300 K | 650 K | 1000 K | 1350 K | 1700 K |
| --- | --- | --- | --- | --- | --- |
| 0.05 | 0.009 | 0.018 | 0.029 | 0.040 | 0.049 |
| 0.10 | 0.028 | 0.060 | 0.094 | 0.131 | 0.164 |
| 0.15 | 0.047 | 0.103 | 0.161 | 0.230 | 0.290 |
| 0.25 | 0.062 | 0.139 | 0.221 | 0.331 | 0.437 |
| 0.45 | 0.036 | 0.090 | 0.149 | 0.239 | 0.365 |
| 0.75 | 0.039 | 0.082 | 0.134 | 0.202 | 0.270 |
| 1.35 | 0.035 | 0.087 | 0.146 | 0.229 | 0.316 |
| 2.30 | 0.038 | 0.089 | 0.147 | 0.231 | 0.319 |
| 4.00 | 0.039 | 0.087 | 0.142 | 0.222 | 0.326 |
| 6.00 | 0.037 | 0.095 | 0.150 | 0.227 | 0.327 |
| 8.00 | 0.037 | 0.091 | 0.144 | 0.224 | 0.322 |
| 10.00 | 0.038 | 0.087 | 0.147 | 0.223 | 0.326 |
| 12.00 | 0.037 | 0.096 | 0.146 | 0.229 | 0.320 |
| 14.00 | 0.040 | 0.087 | 0.147 | 0.234 | 0.321 |
| 16.00 | 0.037 | 0.089 | 0.142 | 0.218 | 0.318 |

U is the variance of an atom's position along one direction, for the atoms that kept to one site, with their mean position over each picosecond within 1 Å of it, and B = 8π²U is the thermal factor that diffraction would measure. Their errors are from the scatter among copies of one site, and from how far the run was off its temperature, and are doubled, since the copies don't move independently. The counts and the furthest move compare an atom's mean position in the last picosecond with that in the first, so they leave out vibration and fast turning. D is a sixth of the slope of the mean squared displacement, between a tenth and four tenths of the run. It is resolved if it's over three times its error, from resampling the atoms, and ten atoms went beyond 2 Å, or if it's over twice its error and five went beyond 6 Å. The element then diffuses if two went beyond 6 Å, and otherwise D is an upper limit. Short of that, it changes place if any atom went beyond 2 Å, and strays if over a quarter of its atoms didn't keep to one site. Otherwise it vibrates, off its site if half its atoms ended over 0.5 Å from any.

| T (K) | Element | Atoms | Kept one site | Median from a site (Å) | U (Å²) | B (Å²) | Over 2 Å | Over 6 Å | Furthest (Å) | D (cm²/s) | Verdict |
| --- | --- | --- | --- | --- | --- | --- | --- | --- | --- | --- | --- |
| 300 | O | 192 | 192 | 0.02 | 0.0049 ± 0.0001 | 0.38 ± 0.01 | 0 | 0 | 0.1 | not resolved | vibrates |
| 300 | Ga | 32 | 32 | 0.01 | 0.0041 ± 0.0001 | 0.32 ± 0.01 | 0 | 0 | 0.0 | not resolved | vibrates |
| 300 | Ir | 48 | 48 | 0.01 | 0.0022 ± 0.0001 | 0.17 ± 0.01 | 0 | 0 | 0.0 | not resolved | vibrates |
| 300 | Pb | 48 | 48 | 0.02 | 0.0064 ± 0.0002 | 0.51 ± 0.01 | 0 | 0 | 0.1 | not resolved | vibrates |
| 650 | O | 192 | 192 | 0.03 | 0.0116 ± 0.0005 | 0.92 ± 0.04 | 0 | 0 | 0.1 | not resolved | vibrates |
| 650 | Ga | 32 | 32 | 0.03 | 0.0099 ± 0.0004 | 0.78 ± 0.03 | 0 | 0 | 0.1 | not resolved | vibrates |
| 650 | Ir | 48 | 48 | 0.02 | 0.0053 ± 0.0002 | 0.42 ± 0.02 | 0 | 0 | 0.1 | not resolved | vibrates |
| 650 | Pb | 48 | 48 | 0.03 | 0.0148 ± 0.0007 | 1.17 ± 0.06 | 0 | 0 | 0.1 | not resolved | vibrates |
| 1000 | O | 192 | 190 | 0.06 | 0.0193 ± 0.0005 | 1.52 ± 0.04 | 1 | 0 | 2.2 | not resolved | changes place |
| 1000 | Ga | 32 | 32 | 0.06 | 0.0181 ± 0.0021 | 1.43 ± 0.17 | 0 | 0 | 0.6 | not resolved | vibrates |
| 1000 | Ir | 48 | 48 | 0.04 | 0.0089 ± 0.0003 | 0.71 ± 0.02 | 0 | 0 | 0.2 | not resolved | vibrates |
| 1000 | Pb | 48 | 48 | 0.06 | 0.0242 ± 0.0008 | 1.91 ± 0.07 | 0 | 0 | 0.3 | not resolved | vibrates |
| 1350 | O | 192 | 187 | 0.13 | 0.0298 ± 0.0006 | 2.36 ± 0.05 | 2 | 0 | 2.3 | not resolved | changes place |
| 1350 | Ga | 32 | 32 | 0.12 | 0.0300 ± 0.0028 | 2.37 ± 0.22 | 0 | 0 | 0.6 | not resolved | vibrates |
| 1350 | Ir | 48 | 48 | 0.08 | 0.0135 ± 0.0004 | 1.06 ± 0.03 | 0 | 0 | 0.2 | not resolved | vibrates |
| 1350 | Pb | 48 | 48 | 0.11 | 0.0374 ± 0.0015 | 2.95 ± 0.12 | 0 | 0 | 0.4 | not resolved | vibrates |
| 1700 | O | 192 | 185 | 0.13 | 0.0450 ± 0.0012 | 3.56 ± 0.10 | 4 | 0 | 2.8 | not resolved | changes place |
| 1700 | Ga | 32 | 32 | 0.16 | 0.0478 ± 0.0035 | 3.77 ± 0.28 | 0 | 0 | 0.6 | not resolved | vibrates |
| 1700 | Ir | 48 | 48 | 0.10 | 0.0203 ± 0.0007 | 1.60 ± 0.05 | 0 | 0 | 0.4 | not resolved | vibrates |
| 1700 | Pb | 48 | 48 | 0.11 | 0.0532 ± 0.0016 | 4.20 ± 0.13 | 0 | 0 | 0.3 | not resolved | vibrates |

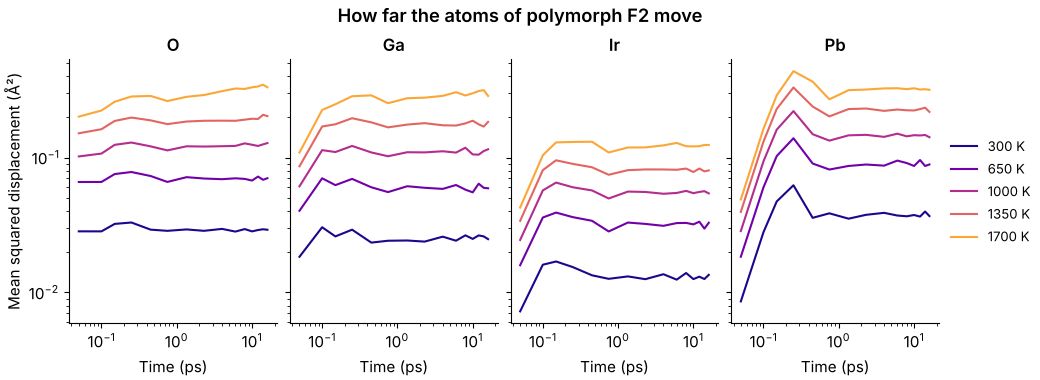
Each element's mean squared displacement against time in polymorph F2, with no defects put in. A level line is bounded motion, such as vibration or a group's turning, and one that keeps rising is hopping, diffusion or the sliding of layers or chains.

### Radial distributions

g(r) is the density of one element's atoms at a distance r from another's, over their mean density. It was gathered in the mean cell in steps of 0.05 Å, and is printed in steps of 0.1 Å from the first that isn't empty.

At 300 K:

| r (Å) | O–O | O–Ga | O–Ir | O–Pb | Ga–Ga | Ga–Ir | Ga–Pb | Ir–Ir | Ir–Pb | Pb–Pb |
| --- | --- | --- | --- | --- | --- | --- | --- | --- | --- | --- |
| 1.75 | 0 | 0.23 | 0 | 0 | 0 | 0 | 0 | 0 | 0 | 0 |
| 1.85 | 0 | 6.03 | 0.55 | 0 | 0 | 0 | 0 | 0 | 0 | 0 |
| 1.95 | 0 | 9.58 | 10.98 | 0 | 0 | 0 | 0 | 0 | 0 | 0 |
| 2.05 | 0 | 4.35 | 10.82 | 0.03 | 0 | 0 | 0 | 0 | 0 | 0 |
| 2.15 | 0 | 1.29 | 1.41 | 0.76 | 0 | 0 | 0 | 0 | 0 | 0 |
| 2.25 | 0 | 0.41 | 0.02 | 2.57 | 0 | 0 | 0 | 0 | 0 | 0 |
| 2.35 | 0.05 | 0.18 | 0 | 3.88 | 0 | 0 | 0 | 0 | 0 | 0 |
| 2.45 | 0.50 | 0.11 | 0 | 3.63 | 0 | 0 | 0 | 0 | 0 | 0 |
| 2.55 | 1.80 | 0.05 | 0 | 2.77 | 0 | 0 | 0 | 0 | 0.03 | 0 |
| 2.65 | 3.08 | 0.06 | 0 | 1.93 | 0 | 0 | 0 | 0 | 0.71 | 0 |
| 2.75 | 2.74 | 0.14 | 0 | 0.91 | 0 | 0 | 0 | 0 | 0.64 | 0 |
| 2.85 | 2.35 | 0.27 | 0 | 0.32 | 0 | 0 | 0 | 0 | 0.11 | 0.01 |
| 2.95 | 2.57 | 0.28 | 0 | 0.11 | 0.17 | 0.18 | 0 | 0 | 0 | 0.22 |
| 3.05 | 2.08 | 0.25 | 0 | 0.11 | 1.89 | 2.74 | 0 | 0 | 0 | 1.04 |
| 3.15 | 1.38 | 0.29 | 0 | 0.10 | 2.47 | 5.20 | 0.14 | 0 | 0.01 | 2.41 |
| 3.25 | 0.71 | 0.29 | 0 | 0.20 | 0.51 | 2.97 | 1.06 | 0 | 0.26 | 2.19 |
| 3.35 | 0.53 | 0.31 | 0 | 0.36 | 0.02 | 3.52 | 2.62 | 0 | 2.55 | 1.20 |
| 3.45 | 0.63 | 0.58 | 0.05 | 0.48 | 0.07 | 5.32 | 4.03 | 0.28 | 6.22 | 2.29 |
| 3.55 | 0.55 | 0.89 | 0.22 | 0.46 | 1.11 | 4.55 | 4.87 | 5.81 | 6.27 | 3.48 |
| 3.65 | 0.45 | 1.02 | 0.82 | 0.65 | 3.20 | 1.73 | 4.48 | 10.07 | 4.65 | 2.81 |
| 3.75 | 0.41 | 1.17 | 1.91 | 1.05 | 2.31 | 0.42 | 4.08 | 3.26 | 3.00 | 2.16 |
| 3.85 | 0.63 | 1.36 | 2.53 | 1.36 | 0.58 | 0.41 | 2.81 | 0.41 | 1.01 | 1.42 |
| 3.95 | 1.00 | 1.40 | 2.26 | 1.85 | 0.34 | 0.28 | 1.58 | 0.01 | 0.17 | 0.47 |
| 4.05 | 0.97 | 1.67 | 1.51 | 2.08 | 0.93 | 0.10 | 0.49 | 0 | 0 | 0.07 |
| 4.15 | 0.81 | 1.81 | 1.05 | 1.96 | 1.01 | 0.03 | 0.09 | 0 | 0 | 0 |
| 4.25 | 0.98 | 1.67 | 1.09 | 1.50 | 0.51 | 0.01 | 0.01 | 0 | 0 | 0.02 |
| 4.35 | 1.11 | 1.44 | 2.04 | 1.03 | 0.10 | 0.01 | 0 | 0 | 0 | 0.18 |
| 4.45 | 0.96 | 1.50 | 2.66 | 0.87 | 0 | 0.10 | 0 | 0 | 0.01 | 0.37 |
| 4.55 | 0.75 | 1.33 | 1.64 | 0.81 | 0 | 0.47 | 0.06 | 0 | 0.09 | 0.48 |
| 4.65 | 0.57 | 0.94 | 0.56 | 0.65 | 0 | 0.81 | 0.22 | 0 | 0.40 | 0.52 |
| 4.75 | 0.45 | 1.03 | 0.29 | 0.41 | 0 | 1.24 | 0.44 | 0 | 0.88 | 0.34 |
| 4.85 | 0.41 | 0.90 | 0.18 | 0.36 | 0 | 1.94 | 0.77 | 0 | 1.42 | 0.14 |
| 4.95 | 0.54 | 0.46 | 0.32 | 0.68 | 0 | 1.78 | 1.26 | 0 | 1.83 | 0.03 |
| 5.05 | 0.89 | 0.34 | 0.49 | 1.30 | 0 | 0.91 | 1.45 | 0 | 1.69 | 0.03 |
| 5.15 | 1.33 | 0.58 | 0.43 | 1.88 | 0.01 | 0.35 | 1.07 | 0 | 1.23 | 0.08 |
| 5.25 | 1.80 | 0.74 | 0.59 | 2.06 | 0.17 | 0.21 | 0.52 | 0 | 1.08 | 0.22 |
| 5.35 | 2.03 | 0.76 | 0.80 | 1.80 | 0.58 | 0.62 | 0.39 | 0 | 0.82 | 0.46 |
| 5.45 | 1.81 | 0.67 | 1.19 | 1.25 | 1.09 | 0.85 | 0.32 | 0.14 | 0.40 | 0.61 |
| 5.55 | 1.49 | 0.54 | 1.28 | 0.77 | 1.39 | 0.84 | 0.64 | 0.98 | 0.25 | 0.68 |
| 5.65 | 1.15 | 0.64 | 0.74 | 0.55 | 1.48 | 1.05 | 1.49 | 1.61 | 0.65 | 0.86 |
| 5.75 | 0.94 | 0.90 | 0.60 | 0.49 | 1.18 | 0.60 | 2.14 | 2.13 | 1.23 | 1.09 |
| 5.85 | 0.77 | 1.11 | 1.00 | 0.55 | 0.93 | 0.17 | 1.95 | 2.37 | 1.34 | 1.18 |
| 5.95 | 0.73 | 1.21 | 1.12 | 0.72 | 1.20 | 0.55 | 1.31 | 1.31 | 1.07 | 1.65 |

At 650 K:

| r (Å) | O–O | O–Ga | O–Ir | O–Pb | Ga–Ga | Ga–Ir | Ga–Pb | Ir–Ir | Ir–Pb | Pb–Pb |
| --- | --- | --- | --- | --- | --- | --- | --- | --- | --- | --- |
| 1.75 | 0 | 0.90 | 0 | 0 | 0 | 0 | 0 | 0 | 0 | 0 |
| 1.85 | 0 | 6.24 | 1.43 | 0 | 0 | 0 | 0 | 0 | 0 | 0 |
| 1.95 | 0 | 7.87 | 9.94 | 0 | 0 | 0 | 0 | 0 | 0 | 0 |
| 2.05 | 0 | 4.31 | 9.84 | 0.16 | 0 | 0 | 0 | 0 | 0 | 0 |
| 2.15 | 0 | 1.74 | 2.47 | 0.95 | 0 | 0 | 0 | 0 | 0 | 0 |
| 2.25 | 0.01 | 0.60 | 0.26 | 2.63 | 0 | 0 | 0 | 0 | 0 | 0 |
| 2.35 | 0.12 | 0.29 | 0.02 | 3.43 | 0 | 0 | 0 | 0 | 0 | 0 |
| 2.45 | 0.65 | 0.17 | 0 | 3.27 | 0 | 0 | 0 | 0 | 0 | 0 |
| 2.55 | 1.74 | 0.13 | 0 | 2.54 | 0 | 0 | 0 | 0 | 0.09 | 0 |
| 2.65 | 2.69 | 0.12 | 0 | 1.83 | 0 | 0 | 0 | 0 | 0.53 | 0 |
| 2.75 | 2.76 | 0.16 | 0 | 1.15 | 0 | 0 | 0 | 0 | 0.56 | 0 |
| 2.85 | 2.58 | 0.22 | 0 | 0.60 | 0.02 | 0.05 | 0 | 0 | 0.23 | 0.05 |
| 2.95 | 2.40 | 0.27 | 0 | 0.30 | 0.45 | 0.61 | 0 | 0 | 0.07 | 0.47 |
| 3.05 | 2.00 | 0.31 | 0 | 0.16 | 1.71 | 2.62 | 0.04 | 0 | 0.01 | 1.17 |
| 3.15 | 1.34 | 0.29 | 0 | 0.17 | 1.53 | 4.13 | 0.32 | 0 | 0.09 | 1.77 |
| 3.25 | 0.89 | 0.32 | 0.01 | 0.24 | 1.01 | 3.37 | 1.22 | 0 | 0.70 | 1.87 |
| 3.35 | 0.65 | 0.43 | 0.03 | 0.38 | 0.31 | 3.92 | 2.52 | 0.03 | 2.59 | 1.87 |
| 3.45 | 0.57 | 0.58 | 0.10 | 0.43 | 0.41 | 5.05 | 3.79 | 0.93 | 5.16 | 2.34 |
| 3.55 | 0.54 | 0.83 | 0.34 | 0.52 | 1.21 | 3.79 | 4.36 | 4.97 | 5.70 | 2.77 |
| 3.65 | 0.47 | 0.95 | 0.91 | 0.72 | 2.17 | 2.19 | 4.13 | 8.16 | 4.62 | 2.67 |
| 3.75 | 0.46 | 1.20 | 1.62 | 0.99 | 2.19 | 0.87 | 3.74 | 4.57 | 3.02 | 2.30 |
| 3.85 | 0.66 | 1.29 | 2.14 | 1.34 | 1.25 | 0.38 | 2.95 | 1.17 | 1.59 | 1.45 |
| 3.95 | 0.95 | 1.41 | 2.13 | 1.68 | 0.50 | 0.26 | 1.91 | 0.10 | 0.61 | 0.76 |
| 4.05 | 0.96 | 1.53 | 1.70 | 1.83 | 0.73 | 0.20 | 0.90 | 0.01 | 0.11 | 0.32 |
| 4.15 | 0.89 | 1.70 | 1.23 | 1.77 | 0.73 | 0.10 | 0.35 | 0 | 0.03 | 0.11 |
| 4.25 | 0.92 | 1.66 | 1.27 | 1.54 | 0.60 | 0.06 | 0.11 | 0 | 0.01 | 0.09 |
| 4.35 | 0.96 | 1.58 | 1.83 | 1.27 | 0.27 | 0.04 | 0.03 | 0 | 0.01 | 0.23 |
| 4.45 | 0.93 | 1.41 | 2.20 | 0.94 | 0.16 | 0.18 | 0.02 | 0 | 0.04 | 0.29 |
| 4.55 | 0.80 | 1.24 | 1.79 | 0.81 | 0.02 | 0.43 | 0.11 | 0 | 0.15 | 0.36 |
| 4.65 | 0.61 | 1.12 | 0.89 | 0.68 | 0 | 0.74 | 0.22 | 0 | 0.40 | 0.36 |
| 4.75 | 0.51 | 1.03 | 0.43 | 0.55 | 0 | 1.18 | 0.48 | 0 | 0.81 | 0.38 |
| 4.85 | 0.50 | 0.89 | 0.28 | 0.52 | 0 | 1.59 | 0.82 | 0 | 1.26 | 0.20 |
| 4.95 | 0.62 | 0.60 | 0.30 | 0.80 | 0 | 1.70 | 1.06 | 0 | 1.58 | 0.14 |
| 5.05 | 0.88 | 0.44 | 0.40 | 1.22 | 0.03 | 1.10 | 1.18 | 0 | 1.65 | 0.06 |
| 5.15 | 1.28 | 0.53 | 0.46 | 1.65 | 0.11 | 0.58 | 1.01 | 0 | 1.34 | 0.11 |
| 5.25 | 1.60 | 0.66 | 0.55 | 1.85 | 0.30 | 0.35 | 0.70 | 0 | 1.11 | 0.26 |
| 5.35 | 1.82 | 0.74 | 0.74 | 1.67 | 0.59 | 0.45 | 0.51 | 0.01 | 0.84 | 0.42 |
| 5.45 | 1.77 | 0.67 | 1.06 | 1.28 | 0.83 | 0.66 | 0.51 | 0.18 | 0.60 | 0.53 |
| 5.55 | 1.51 | 0.62 | 1.21 | 0.94 | 1.25 | 0.91 | 0.79 | 0.68 | 0.46 | 0.71 |
| 5.65 | 1.26 | 0.69 | 0.92 | 0.69 | 1.28 | 0.93 | 1.28 | 1.47 | 0.63 | 0.80 |
| 5.75 | 1.00 | 0.84 | 0.75 | 0.58 | 1.21 | 0.75 | 1.71 | 1.99 | 0.95 | 0.95 |
| 5.85 | 0.87 | 1.05 | 0.86 | 0.58 | 1.11 | 0.43 | 1.78 | 2.15 | 1.19 | 1.29 |
| 5.95 | 0.79 | 1.16 | 0.97 | 0.72 | 1.13 | 0.69 | 1.47 | 1.57 | 1.22 | 1.53 |

At 1000 K:

| r (Å) | O–O | O–Ga | O–Ir | O–Pb | Ga–Ga | Ga–Ir | Ga–Pb | Ir–Ir | Ir–Pb | Pb–Pb |
| --- | --- | --- | --- | --- | --- | --- | --- | --- | --- | --- |
| 1.65 | 0 | 0.03 | 0 | 0 | 0 | 0 | 0 | 0 | 0 | 0 |
| 1.75 | 0 | 1.34 | 0.04 | 0 | 0 | 0 | 0 | 0 | 0 | 0 |
| 1.85 | 0 | 5.84 | 2.16 | 0 | 0 | 0 | 0 | 0 | 0 | 0 |
| 1.95 | 0 | 7.20 | 9.26 | 0.02 | 0 | 0 | 0 | 0 | 0 | 0 |
| 2.05 | 0 | 4.26 | 8.70 | 0.23 | 0 | 0 | 0 | 0 | 0 | 0 |
| 2.15 | 0 | 1.92 | 3.26 | 1.22 | 0 | 0 | 0 | 0 | 0 | 0 |
| 2.25 | 0.04 | 0.76 | 0.57 | 2.65 | 0 | 0 | 0 | 0 | 0 | 0 |
| 2.35 | 0.22 | 0.41 | 0.09 | 3.10 | 0 | 0 | 0 | 0 | 0 | 0 |
| 2.45 | 0.75 | 0.30 | 0.01 | 3.04 | 0 | 0 | 0 | 0 | 0.02 | 0 |
| 2.55 | 1.65 | 0.22 | 0 | 2.47 | 0 | 0 | 0 | 0 | 0.12 | 0 |
| 2.65 | 2.41 | 0.18 | 0 | 1.76 | 0 | 0 | 0 | 0 | 0.33 | 0 |
| 2.75 | 2.71 | 0.24 | 0 | 1.15 | 0.02 | 0.03 | 0 | 0 | 0.45 | 0.03 |
| 2.85 | 2.65 | 0.23 | 0 | 0.70 | 0.11 | 0.17 | 0 | 0 | 0.33 | 0.14 |
| 2.95 | 2.37 | 0.23 | 0 | 0.44 | 0.75 | 0.82 | 0.02 | 0 | 0.12 | 0.43 |
| 3.05 | 1.89 | 0.25 | 0 | 0.26 | 1.25 | 2.13 | 0.10 | 0 | 0.11 | 1.11 |
| 3.15 | 1.40 | 0.24 | 0 | 0.22 | 1.59 | 3.37 | 0.52 | 0 | 0.23 | 1.54 |
| 3.25 | 1.00 | 0.35 | 0.02 | 0.28 | 1.18 | 3.60 | 1.49 | 0 | 1.04 | 1.58 |
| 3.35 | 0.72 | 0.47 | 0.06 | 0.36 | 0.66 | 4.08 | 2.47 | 0.13 | 2.74 | 2.22 |
| 3.45 | 0.61 | 0.60 | 0.17 | 0.43 | 0.62 | 4.52 | 3.57 | 1.33 | 4.33 | 2.09 |
| 3.55 | 0.52 | 0.81 | 0.44 | 0.60 | 1.42 | 3.82 | 3.83 | 4.62 | 5.02 | 2.78 |
| 3.65 | 0.48 | 0.99 | 0.88 | 0.75 | 1.55 | 2.45 | 3.89 | 6.89 | 4.47 | 2.79 |
| 3.75 | 0.51 | 1.14 | 1.50 | 1.00 | 1.58 | 1.17 | 3.45 | 4.94 | 3.21 | 2.05 |
| 3.85 | 0.67 | 1.29 | 1.89 | 1.23 | 1.21 | 0.56 | 2.72 | 1.84 | 1.87 | 1.65 |
| 3.95 | 0.92 | 1.38 | 1.95 | 1.51 | 0.89 | 0.33 | 2.12 | 0.30 | 0.89 | 0.96 |
| 4.05 | 0.98 | 1.45 | 1.67 | 1.69 | 0.78 | 0.23 | 1.32 | 0.04 | 0.36 | 0.42 |
| 4.15 | 0.96 | 1.54 | 1.44 | 1.66 | 0.64 | 0.16 | 0.64 | 0 | 0.12 | 0.18 |
| 4.25 | 0.91 | 1.61 | 1.41 | 1.50 | 0.46 | 0.11 | 0.24 | 0 | 0.05 | 0.15 |
| 4.35 | 0.93 | 1.57 | 1.76 | 1.29 | 0.47 | 0.11 | 0.14 | 0 | 0.04 | 0.19 |
| 4.45 | 0.89 | 1.47 | 2.02 | 1.04 | 0.19 | 0.24 | 0.09 | 0 | 0.09 | 0.25 |
| 4.55 | 0.76 | 1.24 | 1.71 | 0.91 | 0.12 | 0.46 | 0.16 | 0 | 0.20 | 0.26 |
| 4.65 | 0.66 | 1.15 | 1.07 | 0.75 | 0.02 | 0.74 | 0.28 | 0 | 0.40 | 0.35 |
| 4.75 | 0.57 | 1.04 | 0.58 | 0.64 | 0 | 1.09 | 0.46 | 0 | 0.75 | 0.37 |
| 4.85 | 0.56 | 0.90 | 0.36 | 0.68 | 0.01 | 1.42 | 0.71 | 0 | 1.09 | 0.27 |
| 4.95 | 0.64 | 0.70 | 0.31 | 0.87 | 0.02 | 1.48 | 0.85 | 0 | 1.42 | 0.17 |
| 5.05 | 0.88 | 0.60 | 0.37 | 1.22 | 0.05 | 1.14 | 1.07 | 0 | 1.59 | 0.12 |
| 5.15 | 1.19 | 0.55 | 0.45 | 1.49 | 0.12 | 0.73 | 0.91 | 0 | 1.37 | 0.13 |
| 5.25 | 1.50 | 0.65 | 0.54 | 1.62 | 0.29 | 0.48 | 0.83 | 0 | 1.15 | 0.23 |
| 5.35 | 1.68 | 0.71 | 0.74 | 1.57 | 0.50 | 0.51 | 0.61 | 0.04 | 0.90 | 0.33 |
| 5.45 | 1.68 | 0.67 | 0.95 | 1.30 | 0.77 | 0.61 | 0.69 | 0.19 | 0.68 | 0.50 |
| 5.55 | 1.50 | 0.66 | 1.12 | 1.05 | 0.93 | 0.77 | 0.89 | 0.54 | 0.58 | 0.64 |
| 5.65 | 1.31 | 0.72 | 1.01 | 0.79 | 1.06 | 0.85 | 1.09 | 1.08 | 0.62 | 0.81 |
| 5.75 | 1.10 | 0.84 | 0.86 | 0.66 | 1.23 | 0.83 | 1.38 | 1.69 | 0.76 | 1.01 |
| 5.85 | 0.93 | 0.99 | 0.85 | 0.65 | 1.22 | 0.67 | 1.63 | 1.94 | 1.04 | 1.19 |
| 5.95 | 0.87 | 1.12 | 0.92 | 0.74 | 1.22 | 0.86 | 1.63 | 1.71 | 1.33 | 1.47 |

At 1350 K:

| r (Å) | O–O | O–Ga | O–Ir | O–Pb | Ga–Ga | Ga–Ir | Ga–Pb | Ir–Ir | Ir–Pb | Pb–Pb |
| --- | --- | --- | --- | --- | --- | --- | --- | --- | --- | --- |
| 1.65 | 0 | 0.15 | 0 | 0 | 0 | 0 | 0 | 0 | 0 | 0 |
| 1.75 | 0 | 2.02 | 0.20 | 0 | 0 | 0 | 0 | 0 | 0 | 0 |
| 1.85 | 0 | 5.90 | 2.95 | 0 | 0 | 0 | 0 | 0 | 0 | 0 |
| 1.95 | 0 | 6.19 | 8.26 | 0.03 | 0 | 0 | 0 | 0 | 0 | 0 |
| 2.05 | 0 | 3.76 | 7.91 | 0.41 | 0 | 0 | 0 | 0 | 0 | 0 |
| 2.15 | 0.01 | 2.06 | 3.58 | 1.31 | 0 | 0 | 0 | 0 | 0 | 0 |
| 2.25 | 0.06 | 1.01 | 1.04 | 2.46 | 0 | 0 | 0 | 0 | 0 | 0 |
| 2.35 | 0.31 | 0.55 | 0.26 | 3.01 | 0 | 0 | 0 | 0 | 0.01 | 0 |
| 2.45 | 0.81 | 0.37 | 0.05 | 2.77 | 0 | 0 | 0 | 0 | 0.01 | 0 |
| 2.55 | 1.53 | 0.30 | 0.01 | 2.27 | 0 | 0 | 0 | 0 | 0.10 | 0 |
| 2.65 | 2.24 | 0.27 | 0 | 1.77 | 0 | 0.01 | 0 | 0 | 0.30 | 0 |
| 2.75 | 2.64 | 0.28 | 0 | 1.24 | 0.13 | 0.04 | 0 | 0 | 0.32 | 0.02 |
| 2.85 | 2.59 | 0.24 | 0 | 0.82 | 0.31 | 0.23 | 0.01 | 0 | 0.31 | 0.20 |
| 2.95 | 2.32 | 0.23 | 0 | 0.58 | 0.99 | 0.81 | 0.04 | 0 | 0.20 | 0.37 |
| 3.05 | 1.92 | 0.27 | 0.01 | 0.42 | 1.20 | 2.10 | 0.27 | 0 | 0.17 | 0.97 |
| 3.15 | 1.44 | 0.31 | 0.02 | 0.34 | 1.40 | 2.87 | 0.74 | 0 | 0.49 | 1.39 |
| 3.25 | 1.08 | 0.35 | 0.05 | 0.32 | 1.42 | 3.66 | 1.44 | 0.03 | 1.33 | 1.73 |
| 3.35 | 0.78 | 0.50 | 0.11 | 0.37 | 0.84 | 3.66 | 2.41 | 0.41 | 2.67 | 2.09 |
| 3.45 | 0.64 | 0.61 | 0.24 | 0.45 | 0.90 | 4.29 | 3.15 | 1.52 | 3.79 | 2.53 |
| 3.55 | 0.54 | 0.78 | 0.51 | 0.57 | 1.21 | 3.48 | 3.70 | 4.07 | 4.46 | 2.49 |
| 3.65 | 0.48 | 0.95 | 0.91 | 0.75 | 1.17 | 2.57 | 3.53 | 5.88 | 4.14 | 2.47 |
| 3.75 | 0.54 | 1.10 | 1.31 | 0.96 | 1.12 | 1.52 | 3.08 | 4.92 | 3.08 | 2.14 |
| 3.85 | 0.70 | 1.17 | 1.64 | 1.18 | 1.11 | 0.96 | 2.76 | 2.51 | 2.19 | 1.52 |
| 3.95 | 0.90 | 1.33 | 1.74 | 1.35 | 0.86 | 0.53 | 2.14 | 0.78 | 1.25 | 1.07 |
| 4.05 | 0.99 | 1.37 | 1.71 | 1.52 | 0.81 | 0.35 | 1.46 | 0.16 | 0.70 | 0.65 |
| 4.15 | 0.93 | 1.51 | 1.49 | 1.54 | 0.63 | 0.23 | 0.93 | 0.03 | 0.30 | 0.32 |
| 4.25 | 0.90 | 1.52 | 1.53 | 1.47 | 0.63 | 0.17 | 0.56 | 0 | 0.15 | 0.19 |
| 4.35 | 0.89 | 1.54 | 1.68 | 1.30 | 0.52 | 0.22 | 0.33 | 0 | 0.10 | 0.21 |
| 4.45 | 0.83 | 1.42 | 1.83 | 1.12 | 0.27 | 0.30 | 0.24 | 0 | 0.11 | 0.18 |
| 4.55 | 0.75 | 1.31 | 1.66 | 0.97 | 0.17 | 0.49 | 0.27 | 0 | 0.22 | 0.33 |
| 4.65 | 0.69 | 1.14 | 1.25 | 0.80 | 0.06 | 0.75 | 0.35 | 0 | 0.44 | 0.26 |
| 4.75 | 0.65 | 1.07 | 0.81 | 0.80 | 0.05 | 1.03 | 0.54 | 0 | 0.60 | 0.26 |
| 4.85 | 0.62 | 0.97 | 0.49 | 0.83 | 0.04 | 1.13 | 0.60 | 0 | 0.99 | 0.29 |
| 4.95 | 0.72 | 0.80 | 0.38 | 1.00 | 0.04 | 1.12 | 0.70 | 0 | 1.33 | 0.23 |
| 5.05 | 0.89 | 0.68 | 0.35 | 1.20 | 0.08 | 1.11 | 0.87 | 0 | 1.37 | 0.22 |
| 5.15 | 1.13 | 0.67 | 0.42 | 1.37 | 0.13 | 0.93 | 0.87 | 0 | 1.39 | 0.19 |
| 5.25 | 1.38 | 0.68 | 0.50 | 1.48 | 0.27 | 0.68 | 0.80 | 0.01 | 1.23 | 0.25 |
| 5.35 | 1.53 | 0.65 | 0.68 | 1.43 | 0.37 | 0.64 | 0.68 | 0.05 | 1.00 | 0.30 |
| 5.45 | 1.55 | 0.67 | 0.89 | 1.27 | 0.64 | 0.65 | 0.78 | 0.18 | 0.75 | 0.45 |
| 5.55 | 1.47 | 0.68 | 1.05 | 1.09 | 0.83 | 0.77 | 0.90 | 0.43 | 0.66 | 0.61 |
| 5.65 | 1.32 | 0.74 | 1.04 | 0.92 | 0.92 | 0.76 | 1.08 | 0.90 | 0.65 | 0.72 |
| 5.75 | 1.12 | 0.85 | 0.91 | 0.77 | 1.16 | 0.89 | 1.27 | 1.32 | 0.78 | 0.99 |
| 5.85 | 1.02 | 0.98 | 0.87 | 0.72 | 1.14 | 0.91 | 1.48 | 1.55 | 0.97 | 1.23 |
| 5.95 | 0.93 | 1.04 | 0.88 | 0.73 | 1.20 | 1.01 | 1.55 | 1.68 | 1.25 | 1.37 |

At 1700 K:

| r (Å) | O–O | O–Ga | O–Ir | O–Pb | Ga–Ga | Ga–Ir | Ga–Pb | Ir–Ir | Ir–Pb | Pb–Pb |
| --- | --- | --- | --- | --- | --- | --- | --- | --- | --- | --- |
| 1.65 | 0 | 0.29 | 0 | 0 | 0 | 0 | 0 | 0 | 0 | 0 |
| 1.75 | 0 | 2.65 | 0.40 | 0 | 0 | 0 | 0 | 0 | 0 | 0 |
| 1.85 | 0 | 5.51 | 3.21 | 0 | 0 | 0 | 0 | 0 | 0 | 0 |
| 1.95 | 0 | 5.55 | 7.70 | 0.07 | 0 | 0 | 0 | 0 | 0 | 0 |
| 2.05 | 0 | 3.69 | 7.44 | 0.50 | 0 | 0 | 0 | 0 | 0 | 0 |
| 2.15 | 0.02 | 2.03 | 3.75 | 1.46 | 0 | 0 | 0 | 0 | 0 | 0 |
| 2.25 | 0.10 | 1.14 | 1.34 | 2.30 | 0 | 0 | 0 | 0 | 0 | 0 |
| 2.35 | 0.37 | 0.68 | 0.44 | 2.74 | 0 | 0 | 0 | 0 | 0 | 0 |
| 2.45 | 0.85 | 0.45 | 0.14 | 2.57 | 0 | 0 | 0 | 0 | 0.05 | 0 |
| 2.55 | 1.56 | 0.29 | 0.04 | 2.15 | 0 | 0 | 0 | 0 | 0.14 | 0 |
| 2.65 | 2.19 | 0.27 | 0.02 | 1.72 | 0.06 | 0.04 | 0 | 0 | 0.21 | 0.01 |
| 2.75 | 2.47 | 0.27 | 0 | 1.25 | 0.05 | 0.14 | 0 | 0 | 0.27 | 0.04 |
| 2.85 | 2.54 | 0.28 | 0 | 0.95 | 0.32 | 0.45 | 0.04 | 0 | 0.28 | 0.26 |
| 2.95 | 2.25 | 0.26 | 0.01 | 0.69 | 1.00 | 1.21 | 0.11 | 0 | 0.23 | 0.47 |
| 3.05 | 1.83 | 0.29 | 0.02 | 0.49 | 1.18 | 2.08 | 0.43 | 0.01 | 0.34 | 0.96 |
| 3.15 | 1.45 | 0.38 | 0.04 | 0.42 | 1.41 | 2.97 | 0.85 | 0.01 | 0.55 | 1.52 |
| 3.25 | 1.07 | 0.43 | 0.08 | 0.44 | 1.14 | 3.49 | 1.55 | 0.11 | 1.38 | 1.62 |
| 3.35 | 0.86 | 0.55 | 0.16 | 0.46 | 1.04 | 3.72 | 2.46 | 0.47 | 2.57 | 1.90 |
| 3.45 | 0.68 | 0.68 | 0.31 | 0.49 | 1.00 | 3.75 | 2.91 | 1.71 | 3.56 | 2.14 |
| 3.55 | 0.59 | 0.84 | 0.53 | 0.65 | 1.06 | 3.26 | 3.12 | 3.60 | 3.82 | 2.44 |
| 3.65 | 0.56 | 0.93 | 0.86 | 0.77 | 1.17 | 2.38 | 3.31 | 4.97 | 3.82 | 2.37 |
| 3.75 | 0.60 | 1.07 | 1.22 | 0.97 | 1.05 | 1.57 | 2.80 | 4.52 | 3.14 | 2.07 |
| 3.85 | 0.74 | 1.16 | 1.53 | 1.05 | 1.00 | 1.03 | 2.54 | 3.04 | 2.31 | 1.58 |
| 3.95 | 0.89 | 1.12 | 1.57 | 1.28 | 0.88 | 0.54 | 2.00 | 1.29 | 1.55 | 1.15 |
| 4.05 | 0.95 | 1.36 | 1.60 | 1.36 | 0.78 | 0.47 | 1.60 | 0.49 | 0.94 | 0.88 |
| 4.15 | 0.95 | 1.47 | 1.52 | 1.40 | 0.51 | 0.31 | 1.28 | 0.15 | 0.51 | 0.49 |
| 4.25 | 0.84 | 1.45 | 1.56 | 1.37 | 0.50 | 0.26 | 0.83 | 0.03 | 0.31 | 0.34 |
| 4.35 | 0.82 | 1.49 | 1.64 | 1.24 | 0.48 | 0.26 | 0.58 | 0.01 | 0.19 | 0.23 |
| 4.45 | 0.80 | 1.40 | 1.72 | 1.17 | 0.43 | 0.41 | 0.37 | 0 | 0.18 | 0.19 |
| 4.55 | 0.75 | 1.35 | 1.54 | 1.02 | 0.31 | 0.54 | 0.37 | 0 | 0.30 | 0.25 |
| 4.65 | 0.71 | 1.20 | 1.35 | 0.92 | 0.20 | 0.72 | 0.46 | 0 | 0.41 | 0.26 |
| 4.75 | 0.71 | 1.09 | 0.94 | 0.88 | 0.14 | 0.88 | 0.50 | 0 | 0.63 | 0.24 |
| 4.85 | 0.71 | 0.92 | 0.66 | 0.91 | 0.10 | 1.02 | 0.67 | 0 | 0.88 | 0.29 |
| 4.95 | 0.81 | 0.84 | 0.46 | 1.07 | 0.08 | 1.11 | 0.74 | 0 | 1.09 | 0.22 |
| 5.05 | 0.95 | 0.73 | 0.41 | 1.20 | 0.12 | 1.07 | 0.80 | 0 | 1.30 | 0.24 |
| 5.15 | 1.10 | 0.66 | 0.43 | 1.32 | 0.23 | 0.87 | 0.76 | 0 | 1.24 | 0.21 |
| 5.25 | 1.28 | 0.67 | 0.52 | 1.40 | 0.29 | 0.82 | 0.82 | 0.02 | 1.22 | 0.29 |
| 5.35 | 1.41 | 0.66 | 0.61 | 1.34 | 0.52 | 0.69 | 0.86 | 0.12 | 1.09 | 0.39 |
| 5.45 | 1.45 | 0.67 | 0.82 | 1.23 | 0.61 | 0.67 | 0.81 | 0.22 | 0.92 | 0.47 |
| 5.55 | 1.37 | 0.72 | 0.96 | 1.11 | 0.82 | 0.70 | 0.95 | 0.49 | 0.76 | 0.61 |
| 5.65 | 1.28 | 0.74 | 1.00 | 0.94 | 0.89 | 0.82 | 1.05 | 0.88 | 0.78 | 0.72 |
| 5.75 | 1.16 | 0.85 | 0.94 | 0.85 | 1.03 | 0.88 | 1.22 | 1.11 | 0.82 | 0.90 |
| 5.85 | 1.06 | 0.94 | 0.91 | 0.79 | 1.02 | 0.93 | 1.30 | 1.42 | 0.96 | 1.13 |
| 5.95 | 1.00 | 1.01 | 0.89 | 0.80 | 1.21 | 1.09 | 1.41 | 1.45 | 1.14 | 1.21 |

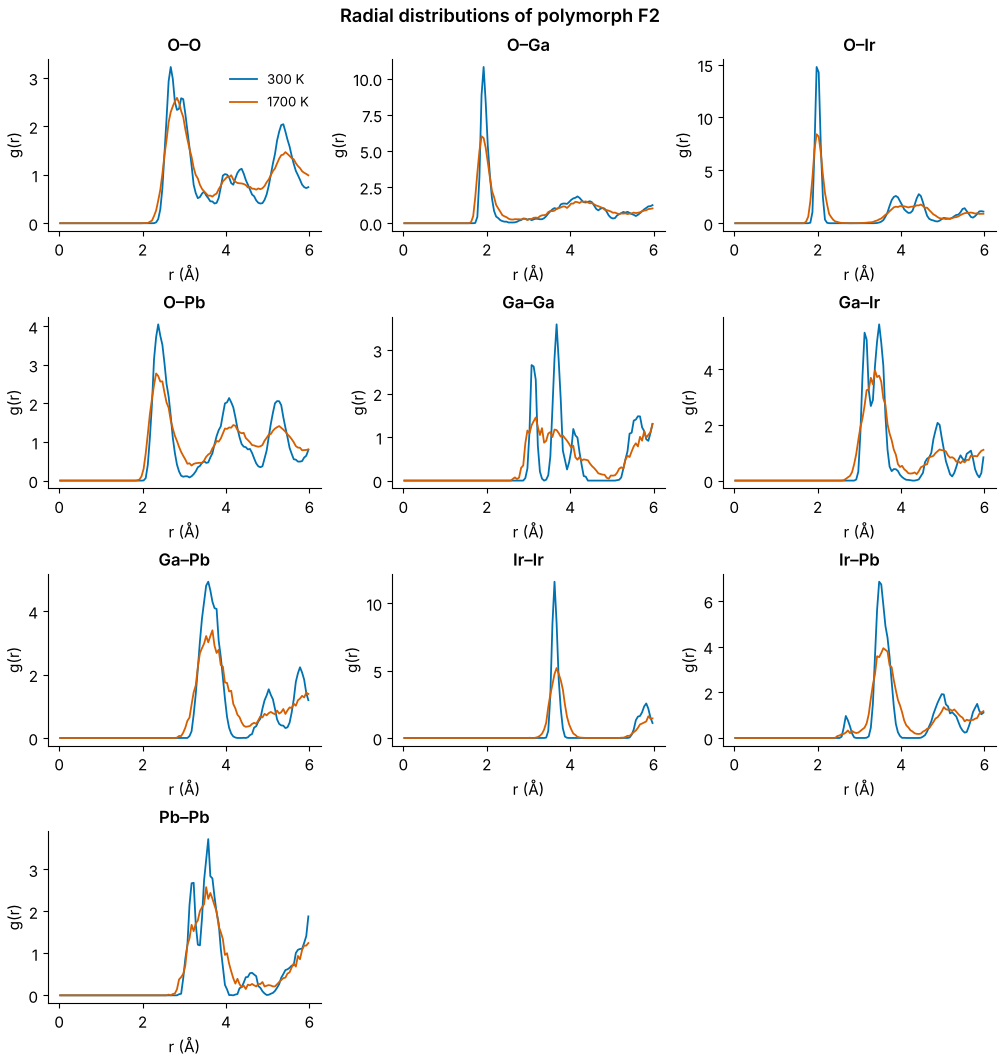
The radial distribution of each pair of elements in polymorph F2, at 300 and 1700 K.

The number of neighbours is the integral of 4πr²ρ g(r) out to the minimum after the first peak, on the finer steps. A peak under 0.8 doesn't count, and a pair is left out unless g(r), smoothed, then falls to under 1 and under 0.6 of the peak within the range gathered.

| T (K) | Pair | Peak (Å) | Height | Minimum (Å) | Of the second round the first | Of the first round the second |
| --- | --- | --- | --- | --- | --- | --- |
| 300 | O–O | 2.68 | 3.2 | 3.75 | 10.27 | 10.27 |
| 650 | O–O | 2.68 | 2.9 | 3.70 | 10.00 | 10.00 |
| 1000 | O–O | 2.83 | 2.7 | 3.70 | 9.88 | 9.88 |
| 1350 | O–O | 2.78 | 2.7 | 3.65 | 9.53 | 9.53 |
| 1700 | O–O | 2.83 | 2.6 | 3.70 | 9.62 | 9.62 |
| 300 | O–Ga | 1.93 | 10.8 | 2.60 | 0.87 | 5.24 |
| 650 | O–Ga | 1.93 | 8.5 | 2.60 | 0.87 | 5.22 |
| 1000 | O–Ga | 1.93 | 7.8 | 2.65 | 0.87 | 5.24 |
| 1350 | O–Ga | 1.88 | 6.5 | 2.90 | 0.91 | 5.47 |
| 1700 | O–Ga | 1.88 | 6.0 | 3.00 | 0.92 | 5.53 |
| 300 | O–Ir | 1.98 | 14.8 | 2.45 | 1.46 | 5.83 |
| 650 | O–Ir | 1.98 | 12.3 | 2.60 | 1.46 | 5.83 |
| 1000 | O–Ir | 1.98 | 11.0 | 2.70 | 1.45 | 5.81 |
| 1350 | O–Ir | 1.98 | 9.3 | 2.85 | 1.44 | 5.77 |
| 1700 | O–Ir | 1.98 | 8.4 | 2.85 | 1.44 | 5.78 |
| 300 | O–Pb | 2.38 | 4.0 | 3.10 | 1.57 | 6.28 |
| 650 | O–Pb | 2.38 | 3.5 | 3.10 | 1.56 | 6.25 |
| 1000 | O–Pb | 2.43 | 3.3 | 3.15 | 1.57 | 6.27 |
| 1350 | O–Pb | 2.33 | 3.1 | 3.25 | 1.61 | 6.45 |
| 1700 | O–Pb | 2.33 | 2.8 | 3.20 | 1.57 | 6.28 |
| 300 | Ga–Ga | 3.08 | 2.7 | 3.40 | 0.50 | 0.50 |
| 650 | Ga–Ga | 3.08 | 2.3 | 3.40 | 0.50 | 0.50 |
| 1000 | Ga–Ga | 3.18 | 1.7 | 3.40 | 0.54 | 0.54 |
| 1700 | Ga–Ga | 3.18 | 1.5 | 4.95 | 2.01 | 2.01 |
| 300 | Ga–Ir | 3.48 | 5.6 | 4.30 | 4.75 | 3.17 |
| 650 | Ga–Ir | 3.48 | 5.2 | 4.35 | 4.75 | 3.17 |
| 1000 | Ga–Ir | 3.43 | 4.7 | 4.30 | 4.73 | 3.15 |
| 1350 | Ga–Ir | 3.43 | 4.4 | 4.30 | 4.70 | 3.14 |
| 1700 | Ga–Ir | 3.38 | 4.0 | 4.30 | 4.65 | 3.10 |
| 300 | Ga–Pb | 3.58 | 4.9 | 4.40 | 5.25 | 3.50 |
| 650 | Ga–Pb | 3.58 | 4.4 | 4.40 | 5.25 | 3.50 |
| 1000 | Ga–Pb | 3.62 | 4.2 | 4.45 | 5.26 | 3.51 |
| 1350 | Ga–Pb | 3.53 | 4.0 | 4.50 | 5.28 | 3.52 |
| 1700 | Ga–Pb | 3.68 | 3.4 | 4.55 | 5.30 | 3.53 |
| 300 | Ir–Ir | 3.62 | 11.6 | 4.10 | 4.00 | 4.00 |
| 650 | Ir–Ir | 3.62 | 8.4 | 4.25 | 4.00 | 4.00 |
| 1000 | Ir–Ir | 3.68 | 6.9 | 4.25 | 4.00 | 4.00 |
| 1350 | Ir–Ir | 3.68 | 6.0 | 4.40 | 4.00 | 4.00 |
| 1700 | Ir–Ir | 3.68 | 5.2 | 4.50 | 4.00 | 4.00 |
| 300 | Ir–Pb | 3.48 | 6.8 | 4.25 | 4.83 | 4.83 |
| 650 | Ir–Pb | 3.53 | 6.1 | 4.30 | 4.83 | 4.83 |
| 1000 | Ir–Pb | 3.58 | 5.1 | 4.35 | 4.84 | 4.84 |
| 1350 | Ir–Pb | 3.58 | 4.6 | 4.40 | 4.85 | 4.85 |
| 1700 | Ir–Pb | 3.58 | 3.9 | 4.45 | 4.88 | 4.88 |
| 650 | Pb–Pb | 3.58 | 3.0 | 5.10 | 4.36 | 4.36 |
| 1000 | Pb–Pb | 3.58 | 2.9 | 5.10 | 4.36 | 4.36 |
| 1350 | Pb–Pb | 3.48 | 2.7 | 4.35 | 3.71 | 3.71 |
| 1700 | Pb–Pb | 3.53 | 2.6 | 4.50 | 3.79 | 3.79 |

### Vibrational spectra

Each element's spectrum is the power of the Fourier transform of its velocities, in overlapping windows of 4 ps, with the frequencies corrected for the time step. For comparison the 960 harmonic modes of the same box were found at 0 K by finite displacements, up to 22.4 THz, and none is imaginary beyond 0.3i THz. The difference between the two is from expansion and anharmonic motion.

The spectrum of O in 1/THz, smoothed by a Gaussian of σ = 0.30 THz, up to 25.2 THz and without the empty rows:

| THz | Harmonic | 300 K | 650 K | 1000 K | 1350 K | 1700 K |
| --- | --- | --- | --- | --- | --- | --- |
| 0.25 | 0.001 | 0.000 | 0.000 | 0.000 | 0.000 | 0.001 |
| 0.75 | 0.000 | 0.001 | 0.001 | 0.001 | 0.002 | 0.003 |
| 1.25 | 0.003 | 0.003 | 0.004 | 0.005 | 0.005 | 0.007 |
| 1.75 | 0.006 | 0.006 | 0.007 | 0.008 | 0.009 | 0.010 |
| 2.25 | 0.007 | 0.007 | 0.008 | 0.010 | 0.011 | 0.013 |
| 2.75 | 0.009 | 0.009 | 0.010 | 0.013 | 0.014 | 0.015 |
| 3.25 | 0.011 | 0.012 | 0.013 | 0.016 | 0.017 | 0.018 |
| 3.75 | 0.014 | 0.014 | 0.016 | 0.018 | 0.019 | 0.021 |
| 4.25 | 0.016 | 0.016 | 0.017 | 0.020 | 0.021 | 0.023 |
| 4.75 | 0.017 | 0.017 | 0.018 | 0.021 | 0.023 | 0.026 |
| 5.25 | 0.017 | 0.017 | 0.020 | 0.023 | 0.026 | 0.030 |
| 5.75 | 0.019 | 0.021 | 0.025 | 0.027 | 0.031 | 0.034 |
| 6.25 | 0.028 | 0.027 | 0.030 | 0.031 | 0.035 | 0.039 |
| 6.75 | 0.029 | 0.029 | 0.032 | 0.034 | 0.040 | 0.044 |
| 7.25 | 0.027 | 0.029 | 0.035 | 0.039 | 0.044 | 0.048 |
| 7.75 | 0.034 | 0.036 | 0.042 | 0.044 | 0.050 | 0.053 |
| 8.25 | 0.044 | 0.043 | 0.047 | 0.048 | 0.057 | 0.061 |
| 8.75 | 0.042 | 0.043 | 0.049 | 0.056 | 0.063 | 0.067 |
| 9.25 | 0.045 | 0.053 | 0.061 | 0.064 | 0.068 | 0.070 |
| 9.75 | 0.066 | 0.069 | 0.072 | 0.071 | 0.074 | 0.075 |
| 10.25 | 0.075 | 0.076 | 0.078 | 0.077 | 0.076 | 0.078 |
| 10.75 | 0.079 | 0.077 | 0.080 | 0.081 | 0.079 | 0.078 |
| 11.25 | 0.084 | 0.082 | 0.083 | 0.080 | 0.079 | 0.076 |
| 11.75 | 0.083 | 0.083 | 0.085 | 0.077 | 0.078 | 0.075 |
| 12.25 | 0.077 | 0.081 | 0.077 | 0.074 | 0.075 | 0.075 |
| 12.75 | 0.068 | 0.077 | 0.072 | 0.073 | 0.072 | 0.071 |
| 13.25 | 0.073 | 0.079 | 0.076 | 0.072 | 0.070 | 0.067 |
| 13.75 | 0.080 | 0.074 | 0.074 | 0.068 | 0.066 | 0.062 |
| 14.25 | 0.067 | 0.065 | 0.069 | 0.064 | 0.064 | 0.059 |
| 14.75 | 0.066 | 0.066 | 0.066 | 0.059 | 0.057 | 0.055 |
| 15.25 | 0.068 | 0.063 | 0.059 | 0.054 | 0.053 | 0.054 |
| 15.75 | 0.056 | 0.053 | 0.049 | 0.050 | 0.052 | 0.053 |
| 16.25 | 0.044 | 0.046 | 0.045 | 0.049 | 0.053 | 0.053 |
| 16.75 | 0.046 | 0.047 | 0.052 | 0.051 | 0.054 | 0.055 |
| 17.25 | 0.047 | 0.047 | 0.057 | 0.056 | 0.056 | 0.054 |
| 17.75 | 0.046 | 0.057 | 0.059 | 0.063 | 0.055 | 0.052 |
| 18.25 | 0.070 | 0.067 | 0.063 | 0.064 | 0.054 | 0.050 |
| 18.75 | 0.064 | 0.068 | 0.067 | 0.060 | 0.053 | 0.048 |
| 19.25 | 0.078 | 0.073 | 0.057 | 0.053 | 0.047 | 0.041 |
| 19.75 | 0.076 | 0.056 | 0.047 | 0.047 | 0.040 | 0.033 |
| 20.25 | 0.048 | 0.048 | 0.045 | 0.044 | 0.032 | 0.026 |
| 20.75 | 0.045 | 0.048 | 0.042 | 0.034 | 0.023 | 0.020 |
| 21.25 | 0.051 | 0.045 | 0.032 | 0.021 | 0.017 | 0.016 |
| 21.75 | 0.039 | 0.032 | 0.016 | 0.014 | 0.013 | 0.013 |
| 22.25 | 0.028 | 0.014 | 0.008 | 0.010 | 0.011 | 0.011 |
| 22.75 | 0.008 | 0.005 | 0.006 | 0.008 | 0.009 | 0.009 |
| 23.25 | 0.000 | 0.003 | 0.004 | 0.006 | 0.007 | 0.007 |
| 23.75 | 0.000 | 0.002 | 0.004 | 0.005 | 0.006 | 0.006 |
| 24.25 | 0.000 | 0.002 | 0.003 | 0.004 | 0.005 | 0.005 |
| 24.75 | 0.000 | 0.001 | 0.003 | 0.004 | 0.004 | 0.005 |
| 25.25 | 0.000 | 0.001 | 0.002 | 0.003 | 0.004 | 0.004 |

The spectrum of Ga in 1/THz, smoothed by a Gaussian of σ = 0.30 THz, up to 25.2 THz and without the empty rows:

| THz | Harmonic | 300 K | 650 K | 1000 K | 1350 K | 1700 K |
| --- | --- | --- | --- | --- | --- | --- |
| 0.25 | 0.003 | 0.000 | 0.000 | 0.001 | 0.002 | 0.003 |
| 0.75 | 0.002 | 0.003 | 0.004 | 0.007 | 0.010 | 0.017 |
| 1.25 | 0.012 | 0.015 | 0.020 | 0.024 | 0.031 | 0.041 |
| 1.75 | 0.029 | 0.031 | 0.035 | 0.045 | 0.054 | 0.060 |
| 2.25 | 0.038 | 0.039 | 0.044 | 0.055 | 0.064 | 0.074 |
| 2.75 | 0.045 | 0.051 | 0.056 | 0.069 | 0.086 | 0.096 |
| 3.25 | 0.060 | 0.065 | 0.077 | 0.093 | 0.106 | 0.116 |
| 3.75 | 0.083 | 0.087 | 0.107 | 0.113 | 0.122 | 0.126 |
| 4.25 | 0.111 | 0.117 | 0.123 | 0.128 | 0.136 | 0.133 |
| 4.75 | 0.124 | 0.126 | 0.122 | 0.131 | 0.140 | 0.143 |
| 5.25 | 0.134 | 0.140 | 0.142 | 0.146 | 0.160 | 0.164 |
| 5.75 | 0.148 | 0.164 | 0.186 | 0.190 | 0.188 | 0.181 |
| 6.25 | 0.199 | 0.210 | 0.222 | 0.218 | 0.192 | 0.169 |
| 6.75 | 0.244 | 0.255 | 0.225 | 0.198 | 0.163 | 0.137 |
| 7.25 | 0.252 | 0.212 | 0.172 | 0.137 | 0.111 | 0.099 |
| 7.75 | 0.150 | 0.115 | 0.095 | 0.082 | 0.071 | 0.068 |
| 8.25 | 0.062 | 0.058 | 0.053 | 0.051 | 0.048 | 0.049 |
| 8.75 | 0.028 | 0.032 | 0.034 | 0.038 | 0.037 | 0.037 |
| 9.25 | 0.019 | 0.026 | 0.030 | 0.031 | 0.030 | 0.030 |
| 9.75 | 0.028 | 0.029 | 0.029 | 0.026 | 0.025 | 0.026 |
| 10.25 | 0.029 | 0.025 | 0.024 | 0.022 | 0.021 | 0.022 |
| 10.75 | 0.020 | 0.019 | 0.020 | 0.019 | 0.019 | 0.018 |
| 11.25 | 0.019 | 0.018 | 0.018 | 0.017 | 0.017 | 0.016 |
| 11.75 | 0.017 | 0.017 | 0.016 | 0.015 | 0.015 | 0.015 |
| 12.25 | 0.015 | 0.015 | 0.014 | 0.012 | 0.013 | 0.014 |
| 12.75 | 0.012 | 0.013 | 0.012 | 0.011 | 0.012 | 0.012 |
| 13.25 | 0.011 | 0.012 | 0.012 | 0.011 | 0.011 | 0.011 |
| 13.75 | 0.011 | 0.010 | 0.010 | 0.011 | 0.010 | 0.010 |
| 14.25 | 0.007 | 0.008 | 0.009 | 0.010 | 0.010 | 0.010 |
| 14.75 | 0.008 | 0.009 | 0.010 | 0.009 | 0.008 | 0.009 |
| 15.25 | 0.009 | 0.009 | 0.008 | 0.008 | 0.008 | 0.008 |
| 15.75 | 0.008 | 0.007 | 0.007 | 0.007 | 0.008 | 0.008 |
| 16.25 | 0.006 | 0.006 | 0.007 | 0.006 | 0.008 | 0.008 |
| 16.75 | 0.008 | 0.007 | 0.008 | 0.007 | 0.008 | 0.008 |
| 17.25 | 0.008 | 0.007 | 0.007 | 0.007 | 0.007 | 0.008 |
| 17.75 | 0.005 | 0.006 | 0.006 | 0.007 | 0.007 | 0.007 |
| 18.25 | 0.006 | 0.007 | 0.007 | 0.007 | 0.006 | 0.007 |
| 18.75 | 0.007 | 0.007 | 0.006 | 0.006 | 0.005 | 0.006 |
| 19.25 | 0.007 | 0.006 | 0.005 | 0.004 | 0.004 | 0.005 |
| 19.75 | 0.005 | 0.003 | 0.004 | 0.003 | 0.003 | 0.004 |
| 20.25 | 0.002 | 0.003 | 0.003 | 0.003 | 0.003 | 0.003 |
| 20.75 | 0.002 | 0.002 | 0.002 | 0.002 | 0.002 | 0.003 |
| 21.25 | 0.002 | 0.002 | 0.001 | 0.002 | 0.002 | 0.002 |
| 21.75 | 0.001 | 0.001 | 0.001 | 0.001 | 0.002 | 0.002 |
| 22.25 | 0.000 | 0.001 | 0.001 | 0.001 | 0.001 | 0.002 |
| 22.75 | 0.000 | 0.000 | 0.001 | 0.001 | 0.001 | 0.002 |
| 23.25 | 0.000 | 0.000 | 0.001 | 0.001 | 0.001 | 0.001 |
| 23.75 | 0.000 | 0.000 | 0.001 | 0.001 | 0.001 | 0.001 |
| 24.25 | 0.000 | 0.000 | 0.000 | 0.001 | 0.001 | 0.001 |
| 24.75 | 0.000 | 0.000 | 0.000 | 0.001 | 0.001 | 0.001 |
| 25.25 | 0.000 | 0.000 | 0.000 | 0.000 | 0.001 | 0.001 |

The spectrum of Ir in 1/THz, smoothed by a Gaussian of σ = 0.30 THz, up to 25.2 THz and without the empty rows:

| THz | Harmonic | 300 K | 650 K | 1000 K | 1350 K | 1700 K |
| --- | --- | --- | --- | --- | --- | --- |
| 0.25 | 0.008 | 0.000 | 0.000 | 0.001 | 0.002 | 0.003 |
| 0.75 | 0.004 | 0.006 | 0.008 | 0.010 | 0.013 | 0.022 |
| 1.25 | 0.027 | 0.031 | 0.037 | 0.039 | 0.044 | 0.060 |
| 1.75 | 0.054 | 0.057 | 0.060 | 0.069 | 0.075 | 0.090 |
| 2.25 | 0.070 | 0.071 | 0.080 | 0.096 | 0.103 | 0.120 |
| 2.75 | 0.098 | 0.105 | 0.110 | 0.130 | 0.147 | 0.154 |
| 3.25 | 0.130 | 0.140 | 0.144 | 0.169 | 0.174 | 0.180 |
| 3.75 | 0.169 | 0.172 | 0.192 | 0.199 | 0.201 | 0.210 |
| 4.25 | 0.204 | 0.206 | 0.217 | 0.226 | 0.227 | 0.208 |
| 4.75 | 0.236 | 0.229 | 0.215 | 0.212 | 0.195 | 0.179 |
| 5.25 | 0.211 | 0.202 | 0.188 | 0.165 | 0.163 | 0.156 |
| 5.75 | 0.154 | 0.150 | 0.160 | 0.135 | 0.141 | 0.125 |
| 6.25 | 0.127 | 0.127 | 0.124 | 0.115 | 0.105 | 0.088 |
| 6.75 | 0.100 | 0.100 | 0.084 | 0.079 | 0.064 | 0.056 |
| 7.25 | 0.059 | 0.057 | 0.049 | 0.044 | 0.037 | 0.036 |
| 7.75 | 0.035 | 0.030 | 0.027 | 0.026 | 0.025 | 0.028 |
| 8.25 | 0.017 | 0.017 | 0.018 | 0.019 | 0.021 | 0.025 |
| 8.75 | 0.010 | 0.013 | 0.016 | 0.019 | 0.020 | 0.024 |
| 9.25 | 0.013 | 0.016 | 0.018 | 0.019 | 0.020 | 0.022 |
| 9.75 | 0.018 | 0.019 | 0.020 | 0.019 | 0.020 | 0.021 |
| 10.25 | 0.019 | 0.020 | 0.020 | 0.019 | 0.019 | 0.019 |
| 10.75 | 0.019 | 0.019 | 0.017 | 0.017 | 0.017 | 0.017 |
| 11.25 | 0.019 | 0.018 | 0.017 | 0.015 | 0.015 | 0.015 |
| 11.75 | 0.016 | 0.016 | 0.015 | 0.013 | 0.014 | 0.014 |
| 12.25 | 0.013 | 0.014 | 0.013 | 0.012 | 0.013 | 0.013 |
| 12.75 | 0.010 | 0.012 | 0.012 | 0.013 | 0.013 | 0.012 |
| 13.25 | 0.011 | 0.014 | 0.014 | 0.013 | 0.012 | 0.011 |
| 13.75 | 0.016 | 0.016 | 0.015 | 0.012 | 0.011 | 0.010 |
| 14.25 | 0.015 | 0.014 | 0.014 | 0.012 | 0.010 | 0.009 |
| 14.75 | 0.014 | 0.014 | 0.013 | 0.011 | 0.009 | 0.008 |
| 15.25 | 0.015 | 0.014 | 0.011 | 0.009 | 0.008 | 0.007 |
| 15.75 | 0.013 | 0.011 | 0.009 | 0.007 | 0.007 | 0.006 |
| 16.25 | 0.010 | 0.009 | 0.007 | 0.006 | 0.006 | 0.006 |
| 16.75 | 0.008 | 0.007 | 0.006 | 0.005 | 0.006 | 0.005 |
| 17.25 | 0.006 | 0.006 | 0.006 | 0.005 | 0.005 | 0.005 |
| 17.75 | 0.005 | 0.006 | 0.005 | 0.005 | 0.005 | 0.005 |
| 18.25 | 0.006 | 0.005 | 0.005 | 0.005 | 0.005 | 0.004 |
| 18.75 | 0.004 | 0.005 | 0.006 | 0.005 | 0.005 | 0.004 |
| 19.25 | 0.006 | 0.006 | 0.005 | 0.005 | 0.004 | 0.003 |
| 19.75 | 0.007 | 0.006 | 0.004 | 0.004 | 0.003 | 0.003 |
| 20.25 | 0.005 | 0.005 | 0.004 | 0.003 | 0.003 | 0.002 |
| 20.75 | 0.004 | 0.005 | 0.003 | 0.002 | 0.002 | 0.002 |
| 21.25 | 0.004 | 0.004 | 0.002 | 0.002 | 0.001 | 0.001 |
| 21.75 | 0.004 | 0.003 | 0.001 | 0.001 | 0.001 | 0.001 |
| 22.25 | 0.002 | 0.001 | 0.001 | 0.001 | 0.001 | 0.001 |
| 22.75 | 0.000 | 0.000 | 0.000 | 0.001 | 0.001 | 0.001 |
| 23.25 | 0.000 | 0.000 | 0.000 | 0.001 | 0.001 | 0.001 |
| 23.75 | 0.000 | 0.000 | 0.000 | 0.000 | 0.001 | 0.001 |
| 24.25 | 0.000 | 0.000 | 0.000 | 0.000 | 0.000 | 0.001 |
| 24.75 | 0.000 | 0.000 | 0.000 | 0.000 | 0.000 | 0.001 |

The spectrum of Pb in 1/THz, smoothed by a Gaussian of σ = 0.30 THz, up to 25.2 THz and without the empty rows:

| THz | Harmonic | 300 K | 650 K | 1000 K | 1350 K | 1700 K |
| --- | --- | --- | --- | --- | --- | --- |
| 0.25 | 0.008 | 0.001 | 0.002 | 0.003 | 0.005 | 0.010 |
| 0.75 | 0.016 | 0.024 | 0.036 | 0.043 | 0.055 | 0.084 |
| 1.25 | 0.166 | 0.180 | 0.214 | 0.221 | 0.238 | 0.287 |
| 1.75 | 0.402 | 0.418 | 0.410 | 0.416 | 0.437 | 0.420 |
| 2.25 | 0.400 | 0.415 | 0.385 | 0.405 | 0.400 | 0.379 |
| 2.75 | 0.303 | 0.309 | 0.305 | 0.316 | 0.319 | 0.298 |
| 3.25 | 0.260 | 0.249 | 0.242 | 0.230 | 0.209 | 0.190 |
| 3.75 | 0.161 | 0.142 | 0.145 | 0.125 | 0.108 | 0.106 |
| 4.25 | 0.087 | 0.078 | 0.081 | 0.071 | 0.064 | 0.062 |
| 4.75 | 0.057 | 0.050 | 0.048 | 0.047 | 0.043 | 0.041 |
| 5.25 | 0.041 | 0.038 | 0.036 | 0.031 | 0.031 | 0.029 |
| 5.75 | 0.026 | 0.025 | 0.026 | 0.021 | 0.023 | 0.022 |
| 6.25 | 0.018 | 0.018 | 0.018 | 0.017 | 0.016 | 0.015 |
| 6.75 | 0.013 | 0.013 | 0.012 | 0.011 | 0.011 | 0.011 |
| 7.25 | 0.008 | 0.008 | 0.008 | 0.007 | 0.007 | 0.007 |
| 7.75 | 0.004 | 0.005 | 0.005 | 0.005 | 0.005 | 0.005 |
| 8.25 | 0.003 | 0.004 | 0.004 | 0.004 | 0.004 | 0.004 |
| 8.75 | 0.002 | 0.003 | 0.003 | 0.003 | 0.003 | 0.004 |
| 9.25 | 0.002 | 0.002 | 0.002 | 0.003 | 0.003 | 0.003 |
| 9.75 | 0.002 | 0.002 | 0.002 | 0.002 | 0.002 | 0.003 |
| 10.25 | 0.002 | 0.002 | 0.002 | 0.002 | 0.002 | 0.002 |
| 10.75 | 0.002 | 0.002 | 0.002 | 0.002 | 0.002 | 0.002 |
| 11.25 | 0.001 | 0.001 | 0.002 | 0.002 | 0.002 | 0.002 |
| 11.75 | 0.001 | 0.001 | 0.002 | 0.002 | 0.002 | 0.002 |
| 12.25 | 0.001 | 0.001 | 0.001 | 0.001 | 0.001 | 0.001 |
| 12.75 | 0.001 | 0.001 | 0.001 | 0.001 | 0.001 | 0.001 |
| 13.25 | 0.001 | 0.001 | 0.001 | 0.001 | 0.001 | 0.001 |
| 13.75 | 0.001 | 0.001 | 0.001 | 0.001 | 0.001 | 0.001 |
| 14.25 | 0.001 | 0.001 | 0.001 | 0.001 | 0.001 | 0.001 |
| 14.75 | 0.001 | 0.001 | 0.001 | 0.001 | 0.001 | 0.001 |
| 15.25 | 0.001 | 0.001 | 0.001 | 0.001 | 0.001 | 0.001 |
| 15.75 | 0.000 | 0.000 | 0.000 | 0.000 | 0.001 | 0.001 |

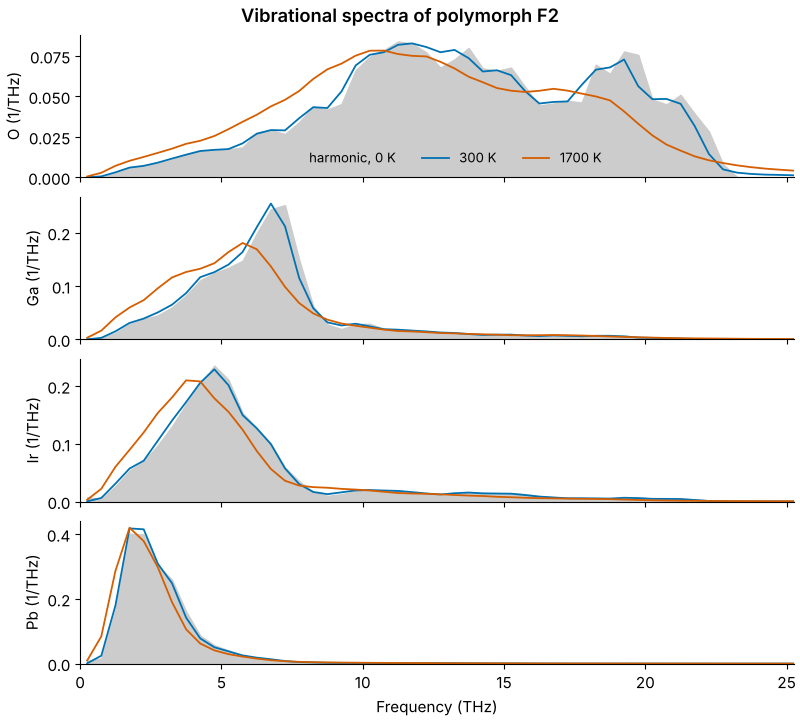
Each element's vibrational spectrum in polymorph F2, from its velocities at 300 and 1700 K, over the harmonic spectrum of the same box at 0 K (grey). Each curve has an area of 1.

Each element's mean frequency is the first moment of its spectrum before smoothing, from 0.2 THz to a quarter above the highest harmonic mode. Broad tails count in it, so it can rise while the peaks fall. The table has it in THz, with the error from the scatter between parts of the run, and its change from the harmonic one.

| Element | Harmonic | 300 K | 650 K | 1000 K | 1350 K | 1700 K |
| --- | --- | --- | --- | --- | --- | --- |
| O | 13.80 | 13.65 ± 0.05 (−1.1%) | 13.29 ± 0.06 (−3.8%) | 13.10 ± 0.03 (−5.1%) | 12.75 ± 0.04 (−7.7%) | 12.49 ± 0.03 (−9.5%) |
| Ga | 6.81 | 6.75 ± 0.03 (−0.9%) | 6.62 ± 0.02 (−2.8%) | 6.44 ± 0.02 (−5.5%) | 6.28 ± 0.03 (−7.7%) | 6.21 ± 0.02 (−8.8%) |
| Ir | 5.95 | 5.95 ± 0.01 (−0.1%) | 5.77 ± 0.02 (−3.1%) | 5.53 ± 0.03 (−7.0%) | 5.42 ± 0.01 (−9.0%) | 5.26 ± 0.01 (−11.5%) |
| Pb | 2.83 | 2.81 ± 0.02 (−0.8%) | 2.79 ± 0.04 (−1.6%) | 2.72 ± 0.03 (−3.8%) | 2.68 ± 0.01 (−5.3%) | 2.62 ± 0.01 (−7.5%) |

